# Simulated properties of NaLi6Cr8CuO28, polymorph S39

The nominal charges in NaLi6Cr8CuO28 are Na +1, Li +1, Cr +6, Cu +1 and O -2. A structure search gave the polymorphs and their orderings their names. “The learned potential” is the interatomic potential of that search. Our DFT code, like VASP, is a plane-wave DFT code. These logs supplement a report on the compound, whose other calculations supply the inputs that aren't derived here.

S39, an ordered state, as relaxed in r²SCAN+rVV10 with no U, in fractional coordinates:
P1; a 6.654, b 7.716, c 11.038, α 106.7, β 90.0, γ 98.7
Na 0.593 0.834 0.902
Li 0.883 0.664 0.064
Li 0.886 0.147 0.461
Li 0.108 0.339 0.930
Li 0.388 0.220 0.100
Li 0.125 0.875 0.548
Li 0.371 0.568 0.403
Cr 0.870 0.508 0.344
Cr 0.638 0.900 0.630
Cr 0.897 0.130 0.158
Cr 0.605 0.303 0.853
Cr 0.374 0.086 0.373
Cr 0.138 0.508 0.656
Cr 0.391 0.674 0.149
Cr 0.094 0.886 0.850
Cu 0.626 0.449 0.585
O 0.076 0.636 0.417
O 0.440 0.841 0.534
O 0.942 0.940 0.173
O 0.581 0.419 0.754
O 0.672 0.540 0.430
O 0.840 0.959 0.559
O 0.296 0.938 0.940
O 0.180 0.631 0.067
O 0.896 0.276 0.316
O 0.596 0.070 0.766
O 0.074 0.219 0.084
O 0.414 0.310 0.943
O 0.833 0.547 0.213
O 0.669 0.729 0.682
O 0.571 0.179 0.472
O 0.918 0.397 0.588
O 0.401 0.512 0.213
O 0.028 0.066 0.827
O 0.168 0.064 0.450
O 0.322 0.463 0.559
O 0.816 0.384 0.934
O 0.677 0.106 0.087
O 0.414 0.875 0.275
O 0.137 0.747 0.696
O 0.579 0.690 0.059
O 0.915 0.777 0.912
O 0.352 0.214 0.285
O 0.176 0.455 0.782
Na has 6 O at 2.24–2.67 Å; Li has 5 or 6 O at 1.97–2.37 Å; Cr has 4 O at 1.58–1.78 Å; Cu has 6 O at 1.97–2.09 Å.
By those neighbours, no two Na share an anion; the Li polyhedra share corners and edges with one another and form isolated groups; the Cr polyhedra share corners with one another and form isolated groups; no two Cu share an anion. All the bonds between cations and anions together form a three-dimensional network.

A calculation below may use another cell or other axes, or relax the structure again.

## Charges and bonding of NaLi6Cr8CuO28 in polymorph S39

It is one ordered structure, in space group P1.

Bader's analysis divides space at the surfaces across which the electron density has no gradient, so that each nucleus has a basin. The basins were found in the density of all electrons, rebuilt from the projector-augmented waves, with the weights of Yu and Trinkle in critic2. The smooth valence density was then added up in them, since a grid can't resolve the cusps at the nuclei.

The cell has 44 atoms, and these vectors in Å, which fix the axes x, y and z and all fractional coordinates: a₁ = (6.6541, -0.0290, 0.0066); a₂ = (-1.1372, 7.6317, -0.0408); a₃ = (-0.0267, -3.1613, 10.5756). The density is that of r²SCAN+rVV10 in VASP at 600 eV, on a 3×3×2 mesh of k-points, and is tabulated on a grid of 120×144×192 points.

```
       N       E                     dE             d eps       ncg     rms          rms(c)
DAV:   1    -0.548892765736E+03   -0.54889E+03   -0.17004E+02  5992   0.183E+02    0.843E+01
DAV:   2    -0.634484880022E+03   -0.85592E+02   -0.33261E+02  7392   0.299E+02    0.384E+02
DAV:   3    -0.599878664635E+03    0.34606E+02   -0.19757E+02  7424   0.712E+01    0.316E+02
DAV:   4    -0.464864025423E+03    0.13501E+03   -0.15480E+02  7408   0.800E+01    0.807E+01
DAV:   5    -0.426841031825E+03    0.38023E+02   -0.84214E+01  7280   0.961E+01    0.416E+01
DAV:   6    -0.423990527212E+03    0.28505E+01   -0.13366E+01  7456   0.513E+01    0.379E+01
DAV:   7    -0.422909068797E+03    0.10815E+01   -0.16992E+00  7792   0.114E+01    0.334E+01
DAV:   8    -0.422125230695E+03    0.78384E+00   -0.35333E-01  7632   0.611E+00    0.279E+01
DAV:   9    -0.420709449398E+03    0.14158E+01   -0.37887E-01  7408   0.762E+00    0.204E+01
DAV:  10    -0.417500163533E+03    0.32093E+01   -0.27898E+00  6136   0.253E+01    0.915E+00
DAV:  11    -0.417674480150E+03   -0.17432E+00   -0.16626E+00  7464   0.656E+00    0.848E+00
DAV:  12    -0.416855647900E+03    0.81883E+00   -0.69282E-01  6672   0.136E+01    0.557E+00
DAV:  13    -0.416769602807E+03    0.86045E-01   -0.65825E-01  7704   0.483E+00    0.422E+00
DAV:  14    -0.416812706245E+03   -0.43103E-01   -0.10086E-01  6624   0.310E+00    0.355E+00
DAV:  15    -0.416833188176E+03   -0.20482E-01   -0.49639E-01  7120   0.755E+00    0.542E+00
DAV:  16    -0.416795003463E+03    0.38185E-01   -0.11174E-01  7560   0.214E+00    0.480E+00
DAV:  17    -0.416747177389E+03    0.47826E-01   -0.10279E-01  7440   0.339E+00    0.223E+00
DAV:  18    -0.416743144180E+03    0.40332E-02   -0.54765E-02  7616   0.177E+00    0.718E-01
DAV:  19    -0.416753452200E+03   -0.10308E-01   -0.45338E-02  6752   0.195E+00    0.155E+00
DAV:  20    -0.416746335447E+03    0.71168E-02   -0.82873E-03  6832   0.764E-01    0.882E-01
DAV:  21    -0.416743579374E+03    0.27561E-02   -0.45385E-03  7576   0.820E-01    0.429E-01
DAV:  22    -0.416742334405E+03    0.12450E-02   -0.30325E-03  7240   0.638E-01    0.144E-01
DAV:  23    -0.416742588438E+03   -0.25403E-03   -0.12561E-03  7288   0.291E-01    0.158E-01
DAV:  24    -0.416742599943E+03   -0.11505E-04   -0.24570E-04  5936   0.160E-01    0.156E-01
DAV:  25    -0.416742636097E+03   -0.36154E-04   -0.39627E-05  3848   0.866E-02    0.182E-01
DAV:  26    -0.416742450200E+03    0.18590E-03   -0.11659E-04  3592   0.149E-01    0.183E-01
DAV:  27    -0.416742523024E+03   -0.72824E-04   -0.60557E-05  3352   0.125E-01    0.177E-01
DAV:  28    -0.416742405639E+03    0.11738E-03   -0.41122E-04  6056   0.159E-01    0.619E-02
DAV:  29    -0.416742409658E+03   -0.40185E-05   -0.47812E-05  2760   0.550E-02
   1 F= -.41674241E+03 E0= -.41674241E+03  d E =-.527334E-48
```

This is critic2's table, with the atoms in order of atomic number. Volumes are in bohr³, each of 0.14818 Å³. The last column has the valence electrons in each basin, and the columns cp, ncp and mult, which label the sites, aren't used. Nor are Pop and Lap, the sums of the whole density and its Laplacian, which the cusps spoil.

```
* Integrated atomic properties
# Integrable properties 1 to 4
# Id   cp   ncp   Name  Z   mult     Volume            Pop             Lap          electrons
  1    1    1      Li   3   --   2.08376316E+01  2.08361517E+00 -1.27995010E-03  2.08378721E+00
  2    2    2      Li   3   --   2.32952592E+01  2.08382967E+00  2.13512682E-01  2.08417980E+00
  3    3    3      Li   3   --   2.12928821E+01  2.08270761E+00 -9.08322041E-03  2.08270422E+00
  4    4    4      Li   3   --   2.29043757E+01  2.07730235E+00 -2.99667517E-01  2.07766695E+00
  5    5    5      Li   3   --   2.33986653E+01  2.08533271E+00  2.07539319E-01  2.08409421E+00
  6    6    6      Li   3   --   2.24330916E+01  2.08063608E+00  3.63856665E-02  2.08107809E+00
  7    7    7      O    8   --   1.08814998E+02  8.95132734E+00  4.94574257E-02  6.94282164E+00
  8    8    8      O    8   --   1.03965720E+02  8.87387075E+00  8.26235697E-02  6.88672872E+00
  9    9    9      O    8   --   1.18957193E+02  8.82370014E+00  1.10746887E+00  6.79486667E+00
  10   10   10     O    8   --   1.03824846E+02  8.82177328E+00  3.51698223E-01  6.82805788E+00
  11   11   11     O    8   --   9.34010694E+01  8.89335798E+00 -2.23929158E-01  6.90724990E+00
  12   12   12     O    8   --   1.19377354E+02  8.90825674E+00 -2.71621238E-01  6.91010347E+00
  13   13   13     O    8   --   1.09178534E+02  8.82624490E+00 -3.19643865E-01  6.84700746E+00
  14   14   14     O    8   --   1.08337518E+02  8.85501744E+00 -1.15226673E-01  6.85278438E+00
  15   15   15     O    8   --   9.78518925E+01  9.00389201E+00 -6.28968156E-01  7.02609273E+00
  16   16   16     O    8   --   1.07262621E+02  9.00807523E+00  1.14731327E-01  7.00772818E+00
  17   17   17     O    8   --   9.87763818E+01  8.87752001E+00  1.69635557E-02  6.87590152E+00
  18   18   18     O    8   --   1.00382485E+02  8.88468564E+00  5.09157321E-02  6.89315683E+00
  19   19   19     O    8   --   1.13703699E+02  8.81023934E+00 -1.73662087E+00  6.76329712E+00
  20   20   20     O    8   --   9.35654058E+01  8.88412584E+00 -8.13045749E-01  6.85478333E+00
  21   21   21     O    8   --   9.78172068E+01  8.88527715E+00  2.10916798E-02  6.90358504E+00
  22   22   22     O    8   --   9.86050409E+01  8.96945447E+00  9.41841185E-02  6.93705031E+00
  23   23   23     O    8   --   1.04010690E+02  8.87194890E+00 -4.81416733E-02  6.86578791E+00
  24   24   24     O    8   --   1.14610464E+02  8.79574881E+00  8.44234519E-02  6.81654590E+00
  25   25   25     O    8   --   1.18836365E+02  8.90924765E+00  7.71012763E-02  6.91699703E+00
  26   26   26     O    8   --   9.38943816E+01  8.88637855E+00  1.72109572E-01  6.90660286E+00
  27   27   27     O    8   --   1.06150449E+02  8.86410494E+00 -8.88839869E-02  6.86584913E+00
  28   28   28     O    8   --   1.14307655E+02  8.87325864E+00 -1.24124992E-01  6.87148750E+00
  29   29   29     O    8   --   1.13706698E+02  8.99054296E+00 -1.96067571E-01  6.98411206E+00
  30   30   30     O    8   --   9.88379953E+01  9.01412767E+00 -7.00752520E-01  7.03816072E+00
  31   31   31     O    8   --   1.03317331E+02  8.83702251E+00  3.69675978E-01  6.85969462E+00
  32   32   32     O    8   --   1.01096408E+02  8.93510309E+00 -1.85420711E-01  6.86668452E+00
  33   33   33     O    8   --   1.06894169E+02  8.82908466E+00  4.29671104E-01  6.81548399E+00
  34   34   34     O    8   --   1.18861636E+02  8.77887576E+00 -1.37502688E+00  6.77422071E+00
  35   35   35     Na   11  --   5.76233120E+01  1.02055157E+01  2.90332029E-02  6.10784944E+00
  36   36   36     Cr   24  --   5.01901311E+01  2.18577473E+01  2.45611998E+00  1.18522754E+01
  37   37   37     Cr   24  --   4.84470616E+01  2.14544713E+01  7.01564358E-01  1.18434318E+01
  38   38   38     Cr   24  --   4.88409229E+01  2.11455539E+01 -1.00256838E+00  1.18516751E+01
  39   39   39     Cr   24  --   5.08209128E+01  2.12096042E+01 -4.42227502E-01  1.18450861E+01
  40   40   40     Cr   24  --   4.85613734E+01  2.13657880E+01 -4.32225003E-01  1.18341543E+01
  41   41   41     Cr   24  --   5.06066993E+01  2.17414375E+01  2.14362973E+00  1.18639776E+01
  42   42   42     Cr   24  --   4.96262125E+01  2.18579567E+01  2.69157659E-01  1.18303010E+01
  43   43   43     Cr   24  --   4.84932851E+01  2.14844060E+01 -1.47855315E-01  1.18529546E+01
  44   44   44     Cu   29  --   6.05448729E+01  2.70800246E+01  8.33224519E-02  9.81194170E+00
------------------------------------------------------------------------------------------------
  Sum                            3.61626290E+03  4.70758191E+02  8.03940248E-14  3.16000000E+02
```

critic2 took 14.1 s, reading the grids included, with 16 threads (AMD EPYC).

The basins hold 316.000 of the cell's 316 valence electrons, and fill 535.87 of its 535.87 Å³. An atom's charge is the valence count that the calculation gives it, less the electrons N in its basin. Its radius is that of a sphere of the basin's volume.

| Site | Atoms | Fractional position | Valence | N | Charge (e) | Volume (Å³) | Radius (Å) |
| --- | --- | --- | --- | --- | --- | --- | --- |
| Na | 1 | 0.593 0.834 0.902 | 7 | 6.108 | +0.892 | 8.54 | 1.27 |
| Li1 | 1 | 0.883 0.664 0.064 | 3 | 2.084 | +0.916 | 3.09 | 0.90 |
| Li2 | 1 | 0.886 0.147 0.461 | 3 | 2.084 | +0.916 | 3.45 | 0.94 |
| Li3 | 1 | 0.108 0.339 0.930 | 3 | 2.083 | +0.917 | 3.16 | 0.91 |
| Li4 | 1 | 0.388 0.220 0.100 | 3 | 2.078 | +0.922 | 3.39 | 0.93 |
| Li5 | 1 | 0.125 0.875 0.548 | 3 | 2.084 | +0.916 | 3.47 | 0.94 |
| Li6 | 1 | 0.371 0.568 0.403 | 3 | 2.081 | +0.919 | 3.32 | 0.93 |
| Cr1 | 1 | 0.870 0.508 0.344 | 14 | 11.852 | +2.148 | 7.44 | 1.21 |
| Cr2 | 1 | 0.638 0.900 0.630 | 14 | 11.843 | +2.157 | 7.18 | 1.20 |
| Cr3 | 1 | 0.897 0.130 0.158 | 14 | 11.852 | +2.148 | 7.24 | 1.20 |
| Cr4 | 1 | 0.605 0.303 0.853 | 14 | 11.845 | +2.155 | 7.53 | 1.22 |
| Cr5 | 1 | 0.374 0.086 0.373 | 14 | 11.834 | +2.166 | 7.20 | 1.20 |
| Cr6 | 1 | 0.138 0.508 0.656 | 14 | 11.864 | +2.136 | 7.50 | 1.21 |
| Cr7 | 1 | 0.391 0.674 0.149 | 14 | 11.830 | +2.170 | 7.35 | 1.21 |
| Cr8 | 1 | 0.094 0.886 0.850 | 14 | 11.853 | +2.147 | 7.19 | 1.20 |
| Cu | 1 | 0.626 0.449 0.585 | 11 | 9.812 | +1.188 | 8.97 | 1.29 |
| O1 | 1 | 0.076 0.636 0.417 | 6 | 6.943 | -0.943 | 16.12 | 1.57 |
| O2 | 1 | 0.440 0.841 0.534 | 6 | 6.887 | -0.887 | 15.41 | 1.54 |
| O3 | 1 | 0.942 0.940 0.173 | 6 | 6.795 | -0.795 | 17.63 | 1.61 |
| O4 | 1 | 0.581 0.419 0.754 | 6 | 6.828 | -0.828 | 15.39 | 1.54 |
| O5 | 1 | 0.672 0.540 0.430 | 6 | 6.907 | -0.907 | 13.84 | 1.49 |
| O6 | 1 | 0.840 0.959 0.559 | 6 | 6.910 | -0.910 | 17.69 | 1.62 |
| O7 | 1 | 0.296 0.938 0.940 | 6 | 6.847 | -0.847 | 16.18 | 1.57 |
| O8 | 1 | 0.180 0.631 0.067 | 6 | 6.853 | -0.853 | 16.05 | 1.56 |
| O9 | 1 | 0.896 0.276 0.316 | 6 | 7.026 | -1.026 | 14.50 | 1.51 |
| O10 | 1 | 0.596 0.070 0.766 | 6 | 7.008 | -1.008 | 15.89 | 1.56 |
| O11 | 1 | 0.074 0.219 0.084 | 6 | 6.876 | -0.876 | 14.64 | 1.52 |
| O12 | 1 | 0.414 0.310 0.943 | 6 | 6.893 | -0.893 | 14.88 | 1.53 |
| O13 | 1 | 0.833 0.547 0.213 | 6 | 6.763 | -0.763 | 16.85 | 1.59 |
| O14 | 1 | 0.669 0.729 0.682 | 6 | 6.855 | -0.855 | 13.86 | 1.49 |
| O15 | 1 | 0.571 0.179 0.472 | 6 | 6.904 | -0.904 | 14.49 | 1.51 |
| O16 | 1 | 0.918 0.397 0.588 | 6 | 6.937 | -0.937 | 14.61 | 1.52 |
| O17 | 1 | 0.401 0.512 0.213 | 6 | 6.866 | -0.866 | 15.41 | 1.54 |
| O18 | 1 | 0.028 0.066 0.827 | 6 | 6.816 | -0.816 | 16.98 | 1.59 |
| O19 | 1 | 0.168 0.064 0.450 | 6 | 6.917 | -0.917 | 17.61 | 1.61 |
| O20 | 1 | 0.322 0.463 0.559 | 6 | 6.907 | -0.907 | 13.91 | 1.49 |
| O21 | 1 | 0.816 0.384 0.934 | 6 | 6.866 | -0.866 | 15.73 | 1.55 |
| O22 | 1 | 0.677 0.106 0.087 | 6 | 6.872 | -0.872 | 16.94 | 1.59 |
| O23 | 1 | 0.414 0.875 0.275 | 6 | 6.984 | -0.984 | 16.85 | 1.59 |
| O24 | 1 | 0.137 0.747 0.696 | 6 | 7.038 | -1.038 | 14.65 | 1.52 |
| O25 | 1 | 0.579 0.690 0.059 | 6 | 6.860 | -0.860 | 15.31 | 1.54 |
| O26 | 1 | 0.915 0.777 0.912 | 6 | 6.867 | -0.867 | 14.98 | 1.53 |
| O27 | 1 | 0.352 0.214 0.285 | 6 | 6.816 | -0.816 | 15.84 | 1.56 |
| O28 | 1 | 0.176 0.455 0.782 | 6 | 6.774 | -0.774 | 17.61 | 1.61 |

For an error bar the charges were found again in r²SCAN with lighter settings: 500 eV, a 2×2×1 mesh, a grid of 96×108×160 points and no rVV10.

```
* Integrated atomic properties
# Integrable properties 1 to 4
# Id   cp   ncp   Name  Z   mult     Volume            Pop             Lap          electrons
  1    1    1      Li   3   --   2.09085718E+01  2.08384251E+00  3.06019791E-01  2.08418201E+00
  2    2    2      Li   3   --   2.34910696E+01  2.08632244E+00 -9.40549673E-01  2.08447874E+00
  3    3    3      Li   3   --   2.13472081E+01  2.08210656E+00 -2.96120954E-01  2.08282322E+00
  4    4    4      Li   3   --   2.30719213E+01  2.07827101E+00 -2.79573974E-01  2.07814924E+00
  5    5    5      Li   3   --   2.34963023E+01  2.08357317E+00 -4.36770457E-01  2.08405664E+00
  6    6    6      Li   3   --   2.27035329E+01  2.08140635E+00  1.41553955E-01  2.08243613E+00
  7    7    7      O    8   --   1.08516685E+02  8.91060167E+00  6.20891062E-01  6.93677639E+00
  8    8    8      O    8   --   1.03803370E+02  8.86396845E+00  3.59842707E-01  6.88033860E+00
  9    9    9      O    8   --   1.18468718E+02  8.73224534E+00  5.88339205E+00  6.78886922E+00
  10   10   10     O    8   --   1.04176351E+02  8.80268554E+00  5.68541881E-01  6.82318381E+00
  11   11   11     O    8   --   9.33694958E+01  8.86396829E+00  2.94492787E-01  6.90247821E+00
  12   12   12     O    8   --   1.19408111E+02  8.85067407E+00  3.48645111E-02  6.90454397E+00
  13   13   13     O    8   --   1.09044165E+02  8.79150105E+00  2.02684381E-01  6.84094931E+00
  14   14   14     O    8   --   1.08097813E+02  8.82164247E+00  4.95023785E-01  6.84742058E+00
  15   15   15     O    8   --   9.77092321E+01  9.00925541E+00 -1.57547302E-01  7.01836714E+00
  16   16   16     O    8   --   1.07152922E+02  8.96044014E+00  4.25014563E-01  7.00057143E+00
  17   17   17     O    8   --   9.86666423E+01  8.84551198E+00  1.42065106E-01  6.87065736E+00
  18   18   18     O    8   --   1.00145840E+02  8.86297484E+00 -4.36680019E-02  6.88702505E+00
  19   19   19     O    8   --   1.13675070E+02  8.96910122E+00  8.53137124E-01  6.75791665E+00
  20   20   20     O    8   --   9.32959942E+01  8.87383380E+00  4.97275075E-01  6.84906507E+00
  21   21   21     O    8   --   9.74696357E+01  8.86984237E+00 -7.99795107E-03  6.89737944E+00
  22   22   22     O    8   --   9.83791764E+01  9.05519835E+00 -3.89385688E-01  6.93089062E+00
  23   23   23     O    8   --   1.03868003E+02  8.84016602E+00 -2.21563492E-02  6.86066959E+00
  24   24   24     O    8   --   1.14258744E+02  8.82288722E+00  2.75381258E+00  6.81103774E+00
  25   25   25     O    8   --   1.18525195E+02  9.09851457E+00  8.21884472E-01  6.91134277E+00
  26   26   26     O    8   --   9.37896853E+01  8.90704002E+00 -1.06623334E+00  6.90024701E+00
  27   27   27     O    8   --   1.05850803E+02  8.80511177E+00  2.39816199E-01  6.85893273E+00
  28   28   28     O    8   --   1.14016625E+02  8.87329760E+00 -7.80703609E-02  6.86553676E+00
  29   29   29     O    8   --   1.13443895E+02  8.95765494E+00 -1.93064266E-01  6.97616866E+00
  30   30   30     O    8   --   9.85212886E+01  8.99881120E+00  3.03751059E-01  7.02969919E+00
  31   31   31     O    8   --   1.03031016E+02  8.79936328E+00 -3.61301665E-01  6.85390011E+00
  32   32   32     O    8   --   1.01055777E+02  9.00231742E+00 -1.01326158E+00  6.86130966E+00
  33   33   33     O    8   --   1.06913186E+02  8.79042408E+00 -2.49997901E-01  6.81074072E+00
  34   34   34     O    8   --   1.18640200E+02  8.89863393E+00 -2.04134170E+00  6.76671880E+00
  35   35   35     Na   11  --   5.79734966E+01  1.02726207E+01 -8.50357107E-02  6.10884680E+00
  36   36   36     Cr   24  --   5.08509717E+01  2.15845660E+01 -2.13912571E-01  1.18727513E+01
  37   37   37     Cr   24  --   4.90202306E+01  2.13084815E+01 -3.08453587E-01  1.18648619E+01
  38   38   38     Cr   24  --   4.91831969E+01  2.38738275E+01 -5.50490892E+00  1.18711005E+01
  39   39   39     Cr   24  --   5.11097034E+01  2.10602154E+01 -1.24338230E-01  1.18644199E+01
  40   40   40     Cr   24  --   4.89537065E+01  2.12539156E+01  1.37013297E-01  1.18548436E+01
  41   41   41     Cr   24  --   5.12252480E+01  2.29087245E+01  1.85577516E+00  1.18843758E+01
  42   42   42     Cr   24  --   5.00643259E+01  2.13094311E+01  2.35255867E-01  1.18512098E+01
  43   43   43     Cr   24  --   4.89347344E+01  2.28125669E+01 -3.16348484E+00  1.18737665E+01
  44   44   44     Cu   29  --   6.06350371E+01  2.67095242E+01 -1.94932398E-01  9.81495926E+00
------------------------------------------------------------------------------------------------
  Sum                            3.61626290E+03  4.74467063E+02 -2.28925212E-12  3.15999998E+02
```

critic2 took 6.8 s, reading the grids included, with 16 threads (AMD EPYC).

Then they were found with those settings in the hybrid HSE06.

```
       N       E                     dE             d eps       ncg     rms          rms(c)
DAV:   1    -0.408293486556E+03   -0.40829E+03   -0.56541E+00  2508   0.355E+01    0.675E+00
DAV:   2    -0.407632613162E+03    0.66087E+00   -0.28604E+00  2468   0.279E+01    0.465E+00
DAV:   3    -0.407838110803E+03   -0.20550E+00   -0.71346E-01  2804   0.719E+00    0.407E+00
DAV:   4    -0.407775048998E+03    0.63062E-01   -0.16170E-01  2752   0.733E+00    0.223E+00
DAV:   5    -0.407780847895E+03   -0.57989E-02   -0.10037E-01  2524   0.398E+00    0.165E+00
DAV:   6    -0.407781622550E+03   -0.77466E-03   -0.42795E-02  2416   0.254E+00    0.136E+00
DAV:   7    -0.407780250059E+03    0.13725E-02   -0.13070E-02  1896   0.159E+00    0.775E-01
DAV:   8    -0.407780294713E+03   -0.44654E-04   -0.19848E-03  1224   0.716E-01    0.610E-01
DAV:   9    -0.407780100684E+03    0.19403E-03   -0.10767E-03  1000   0.544E-01    0.474E-01
DAV:  10    -0.407780044338E+03    0.56346E-04   -0.72165E-04   980   0.458E-01    0.351E-01
DAV:  11    -0.407780069826E+03   -0.25488E-04   -0.94791E-04  1020   0.263E-01    0.247E-01
DAV:  12    -0.407780090894E+03   -0.21068E-04   -0.51326E-04   980   0.344E-01    0.184E-01
DAV:  13    -0.407780123314E+03   -0.32420E-04   -0.45320E-04   948   0.197E-01    0.135E-01
DAV:  14    -0.407780149502E+03   -0.26189E-04   -0.30251E-04   920   0.268E-01
   1 F= -.40778015E+03 E0= -.40778015E+03  d E =-.241529E-34
```

```
* Integrated atomic properties
# Integrable properties 1 to 4
# Id   cp   ncp   Name  Z   mult     Volume            Pop             Lap          electrons
  1    1    1      Li   3   --   2.10525156E+01  2.08603673E+00  3.07759294E-01  2.08647152E+00
  2    2    2      Li   3   --   2.36990674E+01  2.08894024E+00 -9.84653691E-01  2.08706827E+00
  3    3    3      Li   3   --   2.15201253E+01  2.08461721E+00 -3.06894495E-01  2.08547781E+00
  4    4    4      Li   3   --   2.33153487E+01  2.08147252E+00 -2.64894290E-01  2.08139641E+00
  5    5    5      Li   3   --   2.37214042E+01  2.08645305E+00 -3.71506249E-01  2.08694436E+00
  6    6    6      Li   3   --   2.29101504E+01  2.08398201E+00  1.51441863E-01  2.08504170E+00
  7    7    7      O    8   --   1.08405760E+02  8.91947596E+00  6.33166759E-01  6.94558586E+00
  8    8    8      O    8   --   1.03611034E+02  8.87122549E+00  3.42455466E-01  6.88740733E+00
  9    9    9      O    8   --   1.18529716E+02  8.74054197E+00  5.77572832E+00  6.79722806E+00
  10   10   10     O    8   --   1.03977771E+02  8.79425213E+00  4.27748027E-01  6.81457210E+00
  11   11   11     O    8   --   9.32554487E+01  8.86180738E+00  4.13864307E-01  6.90015083E+00
  12   12   12     O    8   --   1.19278258E+02  8.85842319E+00 -5.02201073E-02  6.91218101E+00
  13   13   13     O    8   --   1.08962770E+02  8.80036608E+00  2.22490838E-01  6.84980333E+00
  14   14   14     O    8   --   1.08043834E+02  8.83047398E+00  4.90755556E-01  6.85624423E+00
  15   15   15     O    8   --   9.76629178E+01  9.03065973E+00 -3.53245715E-02  7.03952520E+00
  16   16   16     O    8   --   1.07275450E+02  8.98560918E+00  4.03342381E-01  7.02502821E+00
  17   17   17     O    8   --   9.85788806E+01  8.85542685E+00  1.23299846E-01  6.88051446E+00
  18   18   18     O    8   --   9.99844291E+01  8.87342196E+00 -3.90392661E-02  6.89766648E+00
  19   19   19     O    8   --   1.13651056E+02  8.97675450E+00  9.33649137E-01  6.76539408E+00
  20   20   20     O    8   --   9.31393829E+01  8.86926194E+00  4.14610840E-01  6.84430598E+00
  21   21   21     O    8   --   9.73400681E+01  8.86829641E+00  4.44332050E-03  6.89536213E+00
  22   22   22     O    8   --   9.82390290E+01  9.05260193E+00 -4.31380058E-01  6.92783055E+00
  23   23   23     O    8   --   1.03715323E+02  8.84825102E+00  4.16752121E-02  6.86872002E+00
  24   24   24     O    8   --   1.14265523E+02  8.83061688E+00  2.68203101E+00  6.81884855E+00
  25   25   25     O    8   --   1.18462208E+02  9.10691794E+00  8.92850584E-01  6.91976106E+00
  26   26   26     O    8   --   9.36327449E+01  8.90653898E+00 -1.10259539E+00  6.89919563E+00
  27   27   27     O    8   --   1.05828190E+02  8.81550144E+00  2.50165506E-01  6.87006416E+00
  28   28   28     O    8   --   1.13992200E+02  8.88244966E+00 -5.21290667E-02  6.87469058E+00
  29   29   29     O    8   --   1.13685327E+02  8.98458472E+00 -2.02763935E-01  7.00271628E+00
  30   30   30     O    8   --   9.84943681E+01  9.02084530E+00  3.43796435E-01  7.05155268E+00
  31   31   31     O    8   --   1.02857265E+02  8.80728290E+00 -3.43340239E-01  6.86194415E+00
  32   32   32     O    8   --   1.00994312E+02  9.01135312E+00 -9.74695601E-01  6.87046523E+00
  33   33   33     O    8   --   1.06839793E+02  8.79681947E+00 -2.41522700E-01  6.81688255E+00
  34   34   34     O    8   --   1.18713684E+02  8.90181996E+00 -2.01915109E+00  6.77444142E+00
  35   35   35     Na   11  --   5.81771784E+01  1.02732938E+01 -1.10035302E-01  6.10969696E+00
  36   36   36     Cr   24  --   5.08538382E+01  2.15409212E+01 -2.88706323E-01  1.18296680E+01
  37   37   37     Cr   24  --   4.89933561E+01  2.12651501E+01 -2.82324126E-01  1.18200660E+01
  38   38   38     Cr   24  --   4.91801101E+01  2.38340072E+01 -5.47138901E+00  1.18298012E+01
  39   39   39     Cr   24  --   5.11036803E+01  2.10207465E+01 -1.22278364E-01  1.18220308E+01
  40   40   40     Cr   24  --   4.89254481E+01  2.12102107E+01  1.35148430E-01  1.18099936E+01
  41   41   41     Cr   24  --   5.12264730E+01  2.28660553E+01  1.67212260E+00  1.18405850E+01
  42   42   42     Cr   24  --   5.00087251E+01  2.12669826E+01  1.77264898E-01  1.18075656E+01
  43   43   43     Cr   24  --   4.89112638E+01  2.27710302E+01 -3.09460722E+00  1.18318779E+01
  44   44   44     Cu   29  --   6.12474693E+01  2.68057509E+01 -5.03595359E-02  9.91823065E+00
------------------------------------------------------------------------------------------------
  Sum                            3.61626290E+03  4.74467231E+02 -4.47122894E-12  3.15999998E+02
```

The error bar is the root of the sum of the squares of the two changes in each element's mean. It covers the settings and the choice between these two functionals, and not the choice of how to divide space.

| Element | First run (e) | Lighter settings (e) | HSE06 (e) | ± |
| --- | --- | --- | --- | --- |
| Na | +0.892 | +0.891 | +0.890 | 0.001 |
| Li | +0.918 | +0.917 | +0.915 | 0.003 |
| Cr | +2.153 | +2.133 | +2.176 | 0.048 |
| Cu | +1.188 | +1.185 | +1.082 | 0.103 |
| O | -0.886 | -0.880 | -0.888 | 0.010 |

Hirshfeld's rule divides space otherwise. It shares the density at each point among the atoms in proportion to their free, neutral densities, and usually gives smaller charges. Here it was applied to the smooth valence density of the first run.

```
* Integrated atomic properties
# Integrable properties 1 to 4
# Id   cp   ncp   Name  Z   mult     Volume            Pop             Lap          electrons
  1    1    1      Li   3   --   8.17144664E+01  2.85405825E+00  2.56765094E+00  2.84273747E+00
  2    2    2      Li   3   --   9.11480700E+01  2.82609063E+00  2.40922393E+00  2.81485877E+00
  3    3    3      Li   3   --   8.15985589E+01  2.85115138E+00  2.54047939E+00  2.84073490E+00
  4    4    4      Li   3   --   8.22831003E+01  2.83742382E+00  2.52290393E+00  2.82788271E+00
  5    5    5      Li   3   --   9.11998722E+01  2.82454431E+00  2.37771349E+00  2.81272665E+00
  6    6    6      Li   3   --   7.80378889E+01  2.84771414E+00  2.52270883E+00  2.83664867E+00
  7    7    7      O    8   --   6.81194124E+01  8.30874707E+00 -1.60439577E+00  6.30691929E+00
  8    8    8      O    8   --   6.72957780E+01  8.26445207E+00 -1.56302120E+00  6.28274200E+00
  9    9    9      O    8   --   7.49775316E+01  8.27149120E+00 -1.39795848E+00  6.24742881E+00
  10   10   10     O    8   --   6.64503567E+01  8.25309266E+00 -1.35580838E+00  6.26023926E+00
  11   11   11     O    8   --   6.15244251E+01  8.26215327E+00 -1.55064821E+00  6.27881854E+00
  12   12   12     O    8   --   7.16335460E+01  8.29083158E+00 -1.54066091E+00  6.29891130E+00
  13   13   13     O    8   --   7.03253317E+01  8.24691775E+00 -1.44177894E+00  6.27128962E+00
  14   14   14     O    8   --   7.03580295E+01  8.26144746E+00 -1.49541655E+00  6.26488958E+00
  15   15   15     O    8   --   6.13728499E+01  8.28232789E+00 -1.80695224E+00  6.30980549E+00
  16   16   16     O    8   --   6.40530420E+01  8.30741327E+00 -1.75363597E+00  6.31132450E+00
  17   17   17     O    8   --   6.61537016E+01  8.26900834E+00 -1.56150015E+00  6.27312143E+00
  18   18   18     O    8   --   6.62744787E+01  8.27055696E+00 -1.55778483E+00  6.28530206E+00
  19   19   19     O    8   --   7.25510556E+01  8.26564261E+00 -1.36494647E+00  6.22364286E+00
  20   20   20     O    8   --   6.32637526E+01  8.29687686E+00 -1.44517783E+00  6.26907462E+00
  21   21   21     O    8   --   6.38476953E+01  8.26823084E+00 -1.53761356E+00  6.28912328E+00
  22   22   22     O    8   --   6.30967112E+01  8.32876583E+00 -1.55893564E+00  6.29956344E+00
  23   23   23     O    8   --   6.79485841E+01  8.27443980E+00 -1.49879326E+00  6.27410623E+00
  24   24   24     O    8   --   7.23355785E+01  8.22870655E+00 -1.43565537E+00  6.25436866E+00
  25   25   25     O    8   --   7.14458033E+01  8.29074630E+00 -1.54435278E+00  6.30488289E+00
  26   26   26     O    8   --   6.20528928E+01  8.25559031E+00 -1.56103818E+00  6.27866851E+00
  27   27   27     O    8   --   6.95154828E+01  8.26633579E+00 -1.50321953E+00  6.27405264E+00
  28   28   28     O    8   --   7.20487640E+01  8.27347748E+00 -1.52559961E+00  6.27574023E+00
  29   29   29     O    8   --   6.61783608E+01  8.30121973E+00 -1.73109140E+00  6.29928868E+00
  30   30   30     O    8   --   6.14501995E+01  8.28594864E+00 -1.82527656E+00  6.31512893E+00
  31   31   31     O    8   --   6.81925668E+01  8.25360644E+00 -1.45438404E+00  6.28093889E+00
  32   32   32     O    8   --   6.78084672E+01  8.34730334E+00 -1.46217781E+00  6.28329100E+00
  33   33   33     O    8   --   6.95786054E+01  8.25978967E+00 -1.44412474E+00  6.25137520E+00
  34   34   34     O    8   --   7.45214723E+01  8.23922679E+00 -1.33957374E+00  6.23943867E+00
  35   35   35     Na   11  --   1.12184854E+02  1.08524046E+01  1.94787983E+00  6.75901329E+00
  36   36   36     Cr   24  --   1.25019106E+02  2.32477958E+01  2.96959669E+00  1.32319338E+01
  37   37   37     Cr   24  --   1.23795151E+02  2.28667892E+01  3.10093241E+00  1.32445424E+01
  38   38   38     Cr   24  --   1.23218023E+02  2.25477437E+01  3.01644483E+00  1.32436851E+01
  39   39   39     Cr   24  --   1.30662623E+02  2.26036306E+01  3.06597735E+00  1.32284797E+01
  40   40   40     Cr   24  --   1.27043240E+02  2.27758296E+01  3.09026160E+00  1.32337355E+01
  41   41   41     Cr   24  --   1.25971451E+02  2.31349379E+01  3.03033047E+00  1.32465790E+01
  42   42   42     Cr   24  --   1.29668367E+02  2.32532825E+01  2.99580380E+00  1.32156585E+01
  43   43   43     Cr   24  --   1.21958883E+02  2.28908536E+01  3.02758391E+00  1.32484438E+01
  44   44   44     Cu   29  --   9.63847679E+01  2.78195947E+01  1.67603074E+00  1.05688628E+01
------------------------------------------------------------------------------------------------
  Sum                            3.61626290E+03  4.70758191E+02  8.77764528E-11  3.16000000E+02
```

critic2 took 37.0 s, reading the grids included, with 16 threads (AMD EPYC).

| Element | Valence | Mean N | Hirshfeld charge (e) | Bader charge (e) |
| --- | --- | --- | --- | --- |
| Na | 7 | 6.759 | +0.241 | +0.892 |
| Li | 3 | 2.829 | +0.171 | +0.918 |
| Cr | 14 | 13.237 | +0.763 | +2.153 |
| Cu | 11 | 10.569 | +0.431 | +1.188 |
| O | 6 | 6.279 | -0.279 | -0.886 |

The nominal charges are oxidation states that were assumed with the composition, and not calculated, so they need not be this structure's. Against them the mean Bader charges are Na +0.89 for +1 (89%), Li +0.92 for +1 (92%), Cr +2.15 for +6 (36%), Cu +1.19 for +1 (119%) and O -0.89 for -2 (44%).

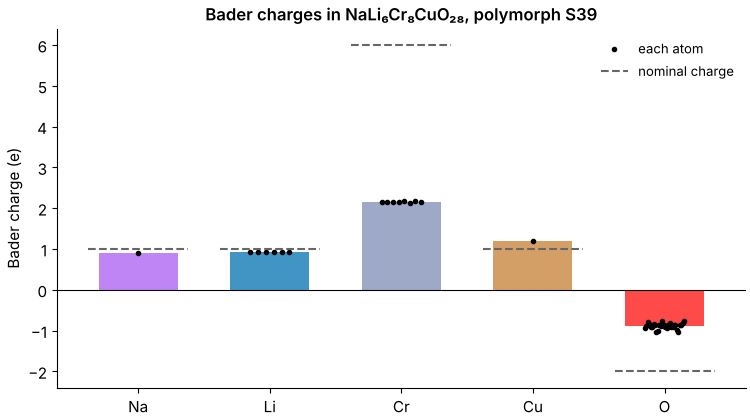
The Bader charge of each atom (dots) and each element's mean (bars), with the assumed nominal charges (dashed).

Neighbours are pairs with no third atom in the sphere that they span, and within 1.2 times either atom's nearest distance, with each distance scaled by the two covalent radii. A contact with under a fifth of the density of the densest one between the same elements is left out, as is one whose line dips twice. Along each pair's straight line the density of all electrons was interpolated, and its least value found. That lies close to the bond critical point of an unbent bond. It is low where closed shells touch, and higher where electrons are shared. Its place divides the distance into two radii.

| Pair | Distance (Å) | In the cell | Least density (e/Å³) | First radius (Å) | Second radius (Å) |
| --- | --- | --- | --- | --- | --- |
| Cr1–O13 | 1.584 | 1 | 1.898 | 0.82 | 0.76 |
| Cr6–O28 | 1.588 | 1 | 1.876 | 0.83 | 0.76 |
| Cr5–O27 | 1.595 | 1 | 1.851 | 0.83 | 0.77 |
| Cr3–O3 | 1.597 | 1 | 1.835 | 0.83 | 0.77 |
| Cr8–O18 | 1.601 | 1 | 1.818 | 0.83 | 0.77 |
| Cr8–O7 | 1.606 | 1 | 1.793 | 0.84 | 0.77 |
| Cr7–O8 | 1.608 | 1 | 1.781 | 0.84 | 0.77 |
| Cr4–O21 | 1.610 | 1 | 1.768 | 0.84 | 0.77 |
| Cr7–O25 | 1.611 | 1 | 1.763 | 0.84 | 0.77 |
| Cr7–O17 | 1.611 | 1 | 1.776 | 0.84 | 0.77 |
| Cr8–O26 | 1.612 | 1 | 1.758 | 0.84 | 0.77 |
| Cr4–O4 | 1.614 | 1 | 1.733 | 0.84 | 0.77 |
| Cr3–O22 | 1.615 | 1 | 1.748 | 0.84 | 0.78 |
| Cr3–O11 | 1.616 | 1 | 1.738 | 0.84 | 0.78 |
| Cr2–O2 | 1.617 | 1 | 1.737 | 0.84 | 0.78 |
| Cr4–O12 | 1.618 | 1 | 1.727 | 0.84 | 0.78 |
| Cr2–O6 | 1.620 | 1 | 1.726 | 0.84 | 0.78 |
| Cr2–O14 | 1.622 | 1 | 1.714 | 0.84 | 0.78 |
| Cr5–O19 | 1.625 | 1 | 1.705 | 0.84 | 0.78 |
| Cr1–O1 | 1.626 | 1 | 1.694 | 0.83 | 0.80 |
| Cr6–O20 | 1.636 | 1 | 1.637 | 0.83 | 0.80 |
| Cr1–O5 | 1.638 | 1 | 1.630 | 0.84 | 0.80 |
| Cr5–O15 | 1.640 | 1 | 1.628 | 0.84 | 0.80 |
| Cr6–O16 | 1.641 | 1 | 1.616 | 0.84 | 0.80 |
| Cr5–O23 | 1.738 | 1 | 1.177 | 0.89 | 0.85 |
| Cr2–O10 | 1.742 | 1 | 1.174 | 0.89 | 0.85 |
| Cr7–O23 | 1.746 | 1 | 1.145 | 0.89 | 0.86 |
| Cr4–O10 | 1.765 | 1 | 1.092 | 0.88 | 0.88 |
| Cr1–O9 | 1.768 | 1 | 1.127 | 0.90 | 0.87 |
| Cr6–O24 | 1.771 | 1 | 1.111 | 0.89 | 0.89 |
| Cr3–O9 | 1.778 | 1 | 1.094 | 0.89 | 0.89 |
| Cr8–O24 | 1.779 | 1 | 1.089 | 0.89 | 0.89 |
| Cu–O4 | 1.966 | 1 | 0.580 | 0.98 | 0.98 |
| Cu–O5 | 2.034 | 1 | 0.503 | 1.02 | 1.02 |
| Cu–O16 | 2.046 | 1 | 0.485 | 1.02 | 1.02 |
| Cu–O20 | 2.063 | 1 | 0.464 | 1.01 | 1.05 |
| Cu–O15 | 2.078 | 1 | 0.452 | 1.02 | 1.06 |
| Cu–O14 | 2.091 | 1 | 0.434 | 1.02 | 1.07 |
| Na–O7 | 2.241 | 1 | 0.160 | 1.03 | 1.21 |
| Na–O26 | 2.260 | 1 | 0.159 | 1.02 | 1.24 |
| Na–O25 | 2.311 | 1 | 0.137 | 1.04 | 1.27 |
| Na–O14 | 2.410 | 1 | 0.106 | 1.08 | 1.33 |
| Na–O22 | 2.463 | 1 | 0.091 | 1.11 | 1.35 |
| Na–O10 | 2.675 | 1 | 0.057 | 1.18 | 1.50 |
| Li5–O1 | 1.967 | 1 | 0.170 | 0.75 | 1.22 |
| Li2–O16 | 2.009 | 1 | 0.152 | 0.76 | 1.25 |
| Li3–O21 | 2.020 | 1 | 0.141 | 0.77 | 1.25 |
| Li1–O8 | 2.032 | 1 | 0.135 | 0.77 | 1.26 |
| Li5–O19 | 2.037 | 1 | 0.142 | 0.77 | 1.26 |
| Li2–O6 | 2.039 | 1 | 0.139 | 0.77 | 1.26 |
| Li6–O17 | 2.041 | 1 | 0.137 | 0.78 | 1.27 |
| Li4–O12 | 2.043 | 1 | 0.139 | 0.78 | 1.27 |
| Li2–O19 | 2.062 | 1 | 0.131 | 0.78 | 1.28 |
| Li1–O25 | 2.066 | 1 | 0.127 | 0.79 | 1.28 |
| Li4–O27 | 2.066 | 1 | 0.123 | 0.79 | 1.28 |
| Li6–O5 | 2.071 | 1 | 0.128 | 0.79 | 1.28 |
| Li3–O18 | 2.074 | 1 | 0.123 | 0.79 | 1.29 |
| Li5–O6 | 2.084 | 1 | 0.123 | 0.79 | 1.29 |
| Li1–O13 | 2.089 | 1 | 0.114 | 0.79 | 1.30 |
| Li3–O12 | 2.090 | 1 | 0.120 | 0.79 | 1.30 |
| Li1–O3 | 2.094 | 1 | 0.115 | 0.80 | 1.30 |
| Li3–O28 | 2.097 | 1 | 0.112 | 0.80 | 1.30 |
| Li4–O11 | 2.097 | 1 | 0.119 | 0.80 | 1.30 |
| Li6–O1 | 2.104 | 1 | 0.115 | 0.80 | 1.30 |
| Li6–O20 | 2.108 | 1 | 0.116 | 0.80 | 1.31 |
| Li1–O26 | 2.109 | 1 | 0.112 | 0.80 | 1.31 |
| Li2–O9 | 2.112 | 1 | 0.113 | 0.80 | 1.31 |
| Li2–O15 | 2.146 | 1 | 0.103 | 0.82 | 1.33 |
| Li3–O11 | 2.151 | 1 | 0.101 | 0.82 | 1.33 |
| Li5–O2 | 2.151 | 1 | 0.100 | 0.82 | 1.33 |
| Li5–O24 | 2.151 | 1 | 0.103 | 0.82 | 1.33 |
| Li6–O2 | 2.165 | 1 | 0.098 | 0.82 | 1.34 |
| Li1–O21 | 2.203 | 1 | 0.086 | 0.84 | 1.37 |
| Li4–O22 | 2.220 | 1 | 0.081 | 0.84 | 1.38 |
| Li4–O17 | 2.223 | 1 | 0.082 | 0.84 | 1.38 |
| Li3–O8 | 2.303 | 1 | 0.067 | 0.85 | 1.45 |
| Li4–O7 | 2.367 | 1 | 0.057 | 0.88 | 1.49 |

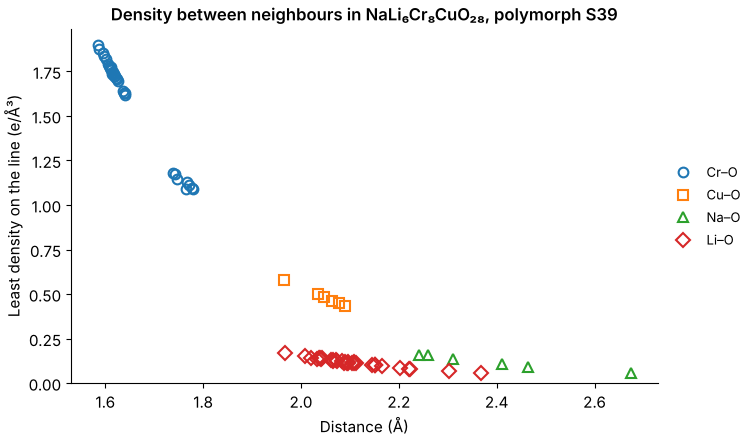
The least electron density on the straight line between each pair of neighbours, against their distance.

This is the density in e/Å³ along the densest contact of each pair of elements, against the share of the way from the first atom to the second.

| Share | Cr–O, 1.58 Å | Cu–O, 1.97 Å | Na–O, 2.24 Å | Li–O, 1.97 Å |
| --- | --- | --- | --- | --- |
| 0.15 | 27.8 | 37.8 | 12.4 | 3.96 |
| 0.20 | 16.1 | 19 | 5.29 | 1.51 |
| 0.25 | 11.9 | 8.36 | 2.19 | 0.618 |
| 0.30 | 7.89 | 3.65 | 0.918 | 0.289 |
| 0.35 | 4.91 | 1.73 | 0.41 | 0.182 |
| 0.40 | 3.14 | 0.946 | 0.216 | 0.175 |
| 0.45 | 2.25 | 0.648 | 0.161 | 0.226 |
| 0.50 | 1.92 | 0.58 | 0.184 | 0.327 |
| 0.55 | 1.96 | 0.659 | 0.27 | 0.495 |
| 0.60 | 2.28 | 0.888 | 0.436 | 0.776 |
| 0.65 | 2.86 | 1.31 | 0.739 | 1.24 |
| 0.70 | 3.72 | 2 | 1.28 | 1.98 |
| 0.75 | 4.85 | 3.07 | 2.19 | 3.11 |
| 0.80 | 6.18 | 4.57 | 3.66 | 4.71 |
| 0.85 | 8.58 | 6.46 | 5.67 | 6.72 |

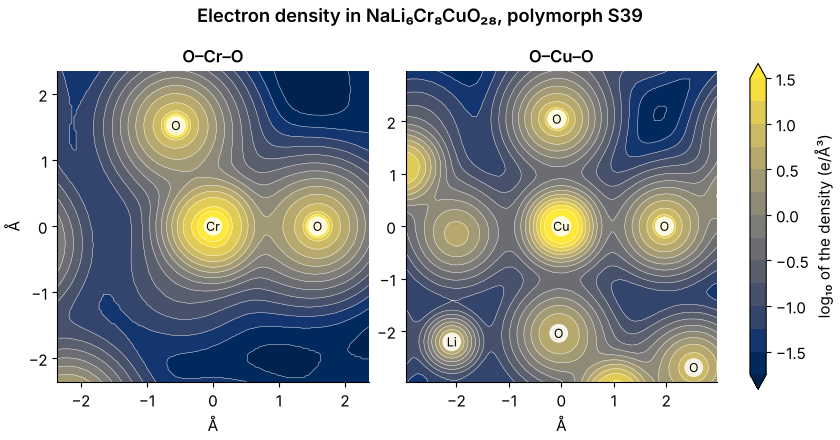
The density of all electrons in planes through O–Cr–O and O–Cu–O, with contours a quarter of a decade apart. Atoms within 0.35 Å of a plane are labelled.

The electron localisation function, ELF, is near 1 where electrons pair, 0.5 in a uniform gas, and near 0 between closed shells. It was found from the smooth valence orbitals on a grid of 40×48×70 points, so it is only qualitative near a nucleus, and means nothing inside the cores. These are its values along the same lines.

| Share | Cr–O | Cu–O | Na–O | Li–O |
| --- | --- | --- | --- | --- |
| 0.25 | 0.67 | 0.06 | 0.31 | 0.56 |
| 0.30 | 0.65 | 0.11 | 0.32 | 0.12 |
| 0.35 | 0.55 | 0.14 | 0.18 | 0.02 |
| 0.40 | 0.42 | 0.14 | 0.04 | 0.04 |
| 0.45 | 0.33 | 0.12 | 0.00 | 0.22 |
| 0.50 | 0.35 | 0.17 | 0.11 | 0.55 |
| 0.55 | 0.47 | 0.38 | 0.39 | 0.76 |
| 0.60 | 0.63 | 0.64 | 0.67 | 0.83 |
| 0.65 | 0.74 | 0.79 | 0.80 | 0.86 |
| 0.70 | 0.77 | 0.84 | 0.84 | 0.87 |
| 0.75 | 0.72 | 0.83 | 0.85 | 0.85 |

| Pair | Mean ELF where the density is least |
| --- | --- |
| Cr–O | 0.35 |
| Cu–O | 0.15 |
| Na–O | 0.01 |
| Li–O | 0.01 |

Its maxima above 0.6 that lie over 0.45 Å from every nucleus mark bonding pairs, lone pairs, or the closed outer shell of an anion or a cation. One this close to a heavy atom can lie inside its core. In a void with almost no density the function is unreliable. Those over 0.5 Å beyond the nearest atom's covalent radius aren't listed. This is the highest beside each site.

| Nearest site | ELF | Fractional position | Distance (Å) | Next nearest | Its distance (Å) |
| --- | --- | --- | --- | --- | --- |
| O13 | 0.88 | 0.850 0.583 0.171 | 0.60 | Li1 | 1.49 |
| O5 | 0.88 | 0.600 0.562 0.414 | 0.57 | Li6 | 1.53 |
| O3 | 0.88 | 0.925 0.854 0.157 | 0.62 | Li1 | 1.51 |
| O18 | 0.88 | 0.050 0.146 0.843 | 0.59 | Li3 | 1.51 |
| O28 | 0.88 | 0.150 0.438 0.829 | 0.59 | Li3 | 1.53 |
| O24 | 0.88 | 0.150 0.792 0.657 | 0.62 | Li5 | 1.54 |
| O9 | 0.87 | 0.925 0.250 0.357 | 0.59 | Li2 | 1.57 |
| O26 | 0.87 | 0.925 0.750 0.957 | 0.61 | Li1 | 1.52 |
| O12 | 0.87 | 0.325 0.333 0.943 | 0.64 | Li3 | 1.46 |
| O19 | 0.87 | 0.100 0.104 0.443 | 0.60 | Li2 | 1.51 |
| O11 | 0.87 | 0.075 0.250 0.043 | 0.57 | Li3 | 1.58 |
| O6 | 0.87 | 0.925 0.938 0.557 | 0.61 | Li5 | 1.47 |
| O20 | 0.87 | 0.325 0.458 0.500 | 0.65 | Li6 | 1.54 |
| O25 | 0.87 | 0.675 0.688 0.057 | 0.64 | Li1 | 1.43 |
| O7 | 0.87 | 0.350 0.000 0.971 | 0.57 | Li4 | 1.86 |
| O15 | 0.87 | 0.575 0.146 0.514 | 0.59 | Cr5 | 1.96 |
| O16 | 0.87 | 0.900 0.333 0.543 | 0.59 | Li2 | 1.45 |
| O27 | 0.87 | 0.375 0.250 0.243 | 0.62 | Li4 | 1.53 |
| O1 | 0.87 | 0.100 0.708 0.457 | 0.60 | Li5 | 1.37 |
| O14 | 0.87 | 0.750 0.729 0.700 | 0.58 | Cr2 | 1.95 |
| O8 | 0.87 | 0.100 0.583 0.057 | 0.59 | Li1 | 1.65 |
| O17 | 0.87 | 0.425 0.438 0.200 | 0.59 | Li4 | 1.70 |
| O22 | 0.86 | 0.600 0.062 0.071 | 0.56 | Li4 | 1.96 |
| O21 | 0.86 | 0.900 0.417 0.929 | 0.59 | Li3 | 1.59 |
| O4 | 0.86 | 0.500 0.438 0.743 | 0.60 | Cu | 1.95 |
| O2 | 0.86 | 0.375 0.771 0.514 | 0.62 | Li6 | 1.69 |
| O10 | 0.86 | 0.575 0.021 0.800 | 0.61 | Cr2 | 1.92 |
| O23 | 0.85 | 0.500 0.875 0.286 | 0.58 | Cr7 | 1.88 |
| Cr3 | 0.78 | 0.875 0.188 0.157 | 0.49 | O22 | 1.48 |
| Cr1 | 0.78 | 0.875 0.500 0.386 | 0.49 | O5 | 1.49 |
| Cr2 | 0.78 | 0.700 0.917 0.657 | 0.49 | O6 | 1.50 |
| Cr6 | 0.78 | 0.200 0.542 0.671 | 0.46 | O20 | 1.51 |
| Cr8 | 0.78 | 0.150 0.917 0.829 | 0.51 | O18 | 1.51 |
| Cr5 | 0.78 | 0.425 0.083 0.343 | 0.48 | O27 | 1.48 |
| Cr7 | 0.77 | 0.400 0.625 0.114 | 0.47 | O25 | 1.43 |
| Cr4 | 0.77 | 0.600 0.250 0.871 | 0.50 | O12 | 1.53 |

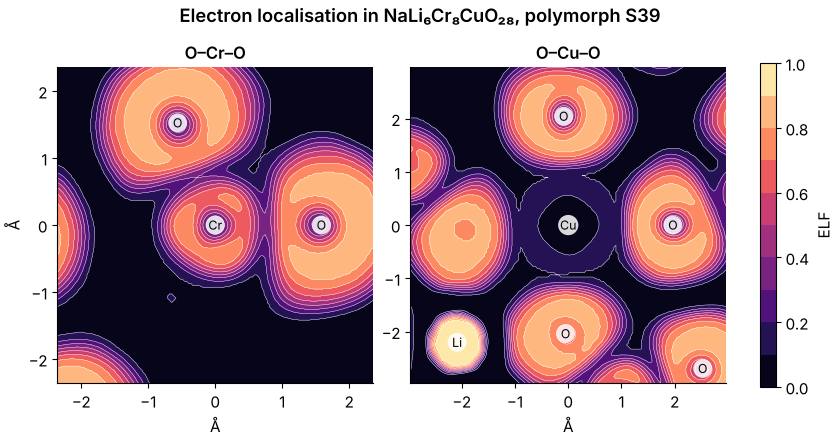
The electron localisation function of the valence electrons in planes through O–Cr–O and O–Cu–O. Atoms within 0.35 Å of a plane are labelled, and values inside their cores mean nothing. Any specks or ragged edges where the density is low are numerical noise.

VASP averages an electron's electrostatic energy in the smooth density over a small sphere round each nucleus. Between atoms of one element, a lower energy tends to bind the core electrons more tightly. It isn't a core level, which also feels exchange and correlation, and the true shape of the atom's own shells inside its sphere. So calculated core levels can split by more or less. These are VASP's values in eV, with the atoms in order of atomic number.

```
 average (electrostatic) potential at core
       1 -41.4904       2 -42.0196       3 -41.6186       4 -41.9607       5 -42.0249
       6 -42.1044       7-122.2012       8-122.2240       9-122.2213      10-122.4098
      11-122.4836      12-122.2484      13-122.1370      14-122.0960      15-122.7674
      16-122.7189      17-122.0636      18-122.0734      19-122.5391      20-122.4876
      21-122.2708      22-122.3802      23-122.0953      24-122.2188      25-122.1317
      26-122.4230      27-122.0695      28-122.0816      29-122.6666      30-122.7525
      31-122.0685      32-122.1032      33-122.3472      34-122.4686      35 -50.1495
      36-103.9700      37-103.9972      38-103.8355      39-103.7788      40-103.9412
      41-103.8801      42-103.8845      43-103.8556      44 -61.8524
```

| Site | Energy at the core (eV) | Below the element's mean (eV) | Madelung potential of the Bader charges (V) | Of the nominal charges (V) |
| --- | --- | --- | --- | --- |
| Na | -50.150 | 0.00 | -9.44 | -14.89 |
| Li1 | -41.490 | -0.38 | -12.47 | -23.58 |
| Li2 | -42.020 | +0.15 | -11.36 | -16.70 |
| Li3 | -41.619 | -0.25 | -12.24 | -22.81 |
| Li4 | -41.961 | +0.09 | -11.68 | -20.22 |
| Li5 | -42.025 | +0.16 | -11.32 | -15.81 |
| Li6 | -42.104 | +0.23 | -11.25 | -17.82 |
| Cr1 | -103.970 | +0.08 | -23.75 | -60.75 |
| Cr2 | -103.997 | +0.10 | -24.11 | -60.68 |
| Cr3 | -103.835 | -0.06 | -23.82 | -61.27 |
| Cr4 | -103.779 | -0.11 | -24.59 | -64.26 |
| Cr5 | -103.941 | +0.05 | -24.48 | -61.84 |
| Cr6 | -103.880 | -0.01 | -23.71 | -61.19 |
| Cr7 | -103.885 | -0.01 | -24.72 | -64.45 |
| Cr8 | -103.856 | -0.04 | -23.74 | -61.08 |
| Cu | -61.852 | 0.00 | -14.26 | -21.54 |
| O1 | -122.201 | -0.11 | +13.25 | +30.47 |
| O2 | -122.224 | -0.09 | +12.28 | +30.37 |
| O3 | -122.221 | -0.09 | +10.81 | +27.99 |
| O4 | -122.410 | +0.10 | +11.30 | +25.62 |
| O5 | -122.484 | +0.17 | +12.92 | +28.09 |
| O6 | -122.248 | -0.06 | +12.58 | +29.41 |
| O7 | -122.137 | -0.18 | +11.68 | +28.38 |
| O8 | -122.096 | -0.22 | +11.29 | +24.80 |
| O9 | -122.767 | +0.45 | +15.61 | +38.12 |
| O10 | -122.719 | +0.41 | +15.11 | +38.39 |
| O11 | -122.064 | -0.25 | +11.99 | +27.19 |
| O12 | -122.073 | -0.24 | +12.00 | +25.81 |
| O13 | -122.539 | +0.23 | +10.67 | +28.07 |
| O14 | -122.488 | +0.18 | +12.13 | +28.52 |
| O15 | -122.271 | -0.04 | +12.52 | +28.28 |
| O16 | -122.380 | +0.07 | +13.22 | +28.62 |
| O17 | -122.095 | -0.22 | +11.62 | +26.11 |
| O18 | -122.219 | -0.09 | +11.20 | +28.83 |
| O19 | -122.132 | -0.18 | +12.48 | +28.69 |
| O20 | -122.423 | +0.11 | +12.68 | +27.64 |
| O21 | -122.070 | -0.24 | +11.38 | +24.59 |
| O22 | -122.082 | -0.23 | +11.87 | +28.58 |
| O23 | -122.667 | +0.35 | +14.69 | +38.02 |
| O24 | -122.752 | +0.44 | +15.77 | +38.79 |
| O25 | -122.069 | -0.24 | +11.56 | +25.81 |
| O26 | -122.103 | -0.21 | +11.98 | +27.52 |
| O27 | -122.347 | +0.03 | +11.29 | +28.47 |
| O28 | -122.469 | +0.16 | +10.66 | +27.41 |

The Madelung potentials are Ewald sums over point charges at the other nuclei. A higher one binds electrons more tightly, but it leaves out the atom's own charge and the shapes of its neighbours, so it need not follow small shifts. Their energy, E = ½ Σ qV, is -9.26 eV per atom with the Bader charges and -54.13 with the nominal ones.

## Thermal expansion and heat capacity of polymorph S39

The phonons here are calculated in the learned interatomic potential that was used for the structure search.

A harmonic crystal doesn't expand. A real one does because its frequencies change with strain, so that straining it can lower the phonons' free energy at the cost of some elastic energy. Two routes are taken. The first expands to first order about the static structure, which gives every direction. The second finds the least of the free energy over several volumes, which also gives the bulk modulus against temperature, but it keeps the static shape of the cell at each volume. Neither includes the change of frequency that the phonons' own amplitudes bring.

### Polymorph S39

The structure (P1, 44 atoms) was taken from DFT and relaxed again in the learned potential, since phonons need a structure at rest in the forces that are used. Its volume went from 12.179 to 12.404 Å³ per atom, a change of 1.8%, and the furthest that an atom moved within the cell was 0.551 Å. The conventional cell is then a = 6.691, b = 7.658 and c = 11.200 Å, with α = 105.8°, β = 90.3° and γ = 98.3°.

The force constants come from moving each of the 44 atoms of the primitive cell by ±0.02 Å along three axes, in a supercell of 3300 atoms whose shortest repeat is 36.9 Å. On a mesh of 8×8×6 wave vectors, which avoids Γ, the frequencies reach 30.76 THz and average 11.78 THz. The lowest is 0.28 THz, so none is imaginary.

The mesh's modes are spread as follows, per atom of the crystal. Each mode is divided among the elements by their shares of its kinetic energy.

| Frequency (THz) | All | Li | O | Na | Cr | Cu |
| --- | --- | --- | --- | --- | --- | --- |
| 0.00 to 1.03 | 0.0071 | 0.0003 | 0.0033 | 0.0002 | 0.0029 | 0.0005 |
| 1.03 to 2.05 | 0.1106 | 0.0031 | 0.0579 | 0.0058 | 0.0376 | 0.0061 |
| 2.05 to 3.08 | 0.2254 | 0.0050 | 0.1234 | 0.0141 | 0.0661 | 0.0167 |
| 3.08 to 4.10 | 0.2602 | 0.0056 | 0.1574 | 0.0100 | 0.0638 | 0.0234 |
| 4.10 to 5.13 | 0.2080 | 0.0058 | 0.1519 | 0.0046 | 0.0361 | 0.0095 |
| 5.13 to 6.15 | 0.1173 | 0.0211 | 0.0677 | 0.0088 | 0.0141 | 0.0056 |
| 6.15 to 7.18 | 0.1784 | 0.0453 | 0.1008 | 0.0082 | 0.0205 | 0.0036 |
| 7.18 to 8.20 | 0.1982 | 0.0830 | 0.0925 | 0.0038 | 0.0176 | 0.0013 |
| 8.20 to 9.23 | 0.1836 | 0.0933 | 0.0685 | 0.0077 | 0.0135 | 0.0006 |
| 9.23 to 10.25 | 0.1770 | 0.0723 | 0.0923 | 0.0021 | 0.0100 | 0.0002 |
| 10.25 to 11.28 | 0.2306 | 0.0385 | 0.1613 | 0.0006 | 0.0299 | 0.0002 |
| 11.28 to 12.31 | 0.3378 | 0.0294 | 0.2632 | 0.0010 | 0.0439 | 0.0003 |
| 12.31 to 13.33 | 0.0387 | 0.0036 | 0.0298 | 0.0011 | 0.0041 | 0.0000 |
| 15.38 to 16.41 | 0.0455 | 0.0004 | 0.0236 | 0.0000 | 0.0214 | 0.0000 |
| 16.41 to 17.43 | 0.0227 | 0.0000 | 0.0158 | 0.0000 | 0.0068 | 0.0000 |
| 17.43 to 18.46 | 0.0227 | 0.0001 | 0.0159 | 0.0000 | 0.0068 | 0.0000 |
| 21.54 to 22.56 | 0.0247 | 0.0002 | 0.0204 | 0.0000 | 0.0041 | 0.0000 |
| 22.56 to 23.59 | 0.0246 | 0.0003 | 0.0201 | 0.0000 | 0.0041 | 0.0000 |
| 23.59 to 24.61 | 0.0392 | 0.0005 | 0.0316 | 0.0000 | 0.0071 | 0.0000 |
| 24.61 to 25.64 | 0.0251 | 0.0001 | 0.0201 | 0.0000 | 0.0049 | 0.0000 |
| 25.64 to 26.66 | 0.0601 | 0.0001 | 0.0522 | 0.0000 | 0.0078 | 0.0000 |
| 26.66 to 27.69 | 0.0924 | 0.0001 | 0.0726 | 0.0000 | 0.0197 | 0.0000 |
| 27.69 to 28.71 | 0.1461 | 0.0003 | 0.1108 | 0.0000 | 0.0350 | 0.0000 |
| 28.71 to 29.74 | 0.1513 | 0.0003 | 0.1048 | 0.0000 | 0.0461 | 0.0000 |
| 29.74 to 30.76 | 0.0728 | 0.0001 | 0.0513 | 0.0000 | 0.0214 | 0.0000 |

#### Heat capacity and entropy

With x = hν/kT, a mode adds k·x²eˣ/(eˣ − 1)² to the heat capacity, k[x/(eˣ − 1) − ln(1 − e⁻ˣ)] to the entropy, and hν/2 + kT ln(1 − e⁻ˣ) to the free energy. These are averaged over the mesh, and given per atom. The mean square frequency is 218.20 THz², which corresponds to a Debye temperature of (h/k)·√(5⟨ν²⟩/3) = 915 K.

| T (K) | Free energy (meV) | Energy (meV) | Entropy (k) | Cv (k) | Cv (J/(g K)) |
| --- | --- | --- | --- | --- | --- |
| 0 | 73.09 | 73.09 | 0.0000 | 0.0000 | 0.0000 |
| 30 | 73.05 | 73.22 | 0.0645 | 0.1724 | 0.0636 |
| 40 | 72.97 | 73.42 | 0.1315 | 0.3009 | 0.1110 |
| 50 | 72.82 | 73.73 | 0.2127 | 0.4319 | 0.1593 |
| 75 | 72.11 | 75.01 | 0.4485 | 0.7492 | 0.2763 |
| 100 | 70.87 | 76.94 | 0.7047 | 1.0403 | 0.3836 |
| 125 | 69.07 | 79.46 | 0.9645 | 1.2905 | 0.4759 |
| 150 | 66.72 | 82.47 | 1.2187 | 1.4973 | 0.5521 |
| 200 | 60.43 | 89.64 | 1.6950 | 1.8104 | 0.6676 |
| 250 | 52.18 | 97.95 | 2.1246 | 2.0374 | 0.7513 |
| 300 | 42.18 | 107.12 | 2.5121 | 2.2111 | 0.8153 |
| 350 | 30.58 | 116.95 | 2.8635 | 2.3469 | 0.8654 |
| 400 | 17.55 | 127.30 | 3.1842 | 2.4543 | 0.9050 |
| 450 | 3.18 | 138.07 | 3.4784 | 2.5396 | 0.9365 |
| 500 | −12.40 | 149.16 | 3.7496 | 2.6080 | 0.9617 |
| 600 | −46.85 | 172.10 | 4.2346 | 2.7082 | 0.9986 |
| 700 | −85.20 | 195.75 | 4.6575 | 2.7759 | 1.0236 |
| 800 | −126.98 | 219.88 | 5.0314 | 2.8232 | 1.0410 |
| 900 | −171.80 | 244.37 | 5.3660 | 2.8573 | 1.0536 |
| 1000 | −219.37 | 269.10 | 5.6685 | 2.8826 | 1.0630 |

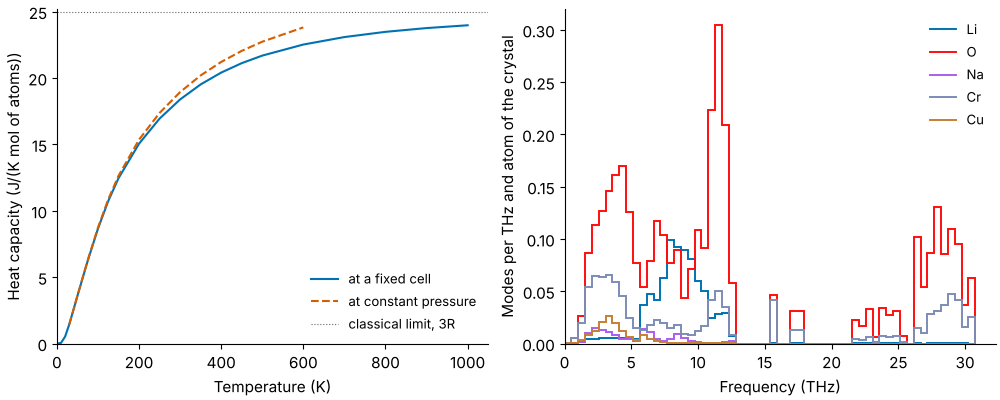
The lattice's heat capacity in S39 (left), and the density of the phonons from which it comes, divided among the elements by their shares of each mode's kinetic energy (right). The curve at constant pressure ends before the strain from warming passes 1.7% in the mean or 3% in one direction.

#### Stiffness

The cell was strained by ±0.6% in each of the six Voigt directions, with shears as engineering strains, and its atoms were relaxed each time. x, y and z are the Cartesian axes in which the conventional cell's unit vectors are a = (1.000, 0.000, 0.000), b = (−0.145, 0.989, 0.000), c = (−0.005, −0.275, 0.961). Stresses are in GPa, and positive in tension.

| Strain | xx | yy | zz | yz | xz | xy | Energy (meV/atom) | Largest shift (Å) |
| --- | --- | --- | --- | --- | --- | --- | --- | --- |
| +xx | 0.523 | 0.157 | 0.198 | −0.020 | −0.021 | 0.007 | 0.123 | 0.015 |
| −xx | −0.559 | −0.163 | −0.211 | 0.020 | 0.021 | −0.005 | 0.129 | 0.019 |
| +yy | 0.162 | 0.386 | 0.184 | −0.021 | −0.037 | 0.018 | 0.091 | 0.026 |
| −yy | −0.160 | −0.417 | −0.202 | 0.014 | 0.035 | −0.021 | 0.095 | 0.023 |
| +zz | 0.204 | 0.184 | 0.397 | 0.010 | −0.026 | −0.007 | 0.093 | 0.022 |
| −zz | −0.204 | −0.200 | −0.420 | −0.012 | 0.023 | 0.005 | 0.097 | 0.022 |
| +yz | −0.020 | −0.024 | 0.006 | 0.155 | −0.010 | −0.004 | 0.036 | 0.017 |
| −yz | 0.020 | 0.014 | −0.016 | −0.158 | 0.007 | 0.004 | 0.037 | 0.015 |
| +xz | −0.023 | −0.038 | −0.025 | −0.010 | 0.148 | −0.013 | 0.034 | 0.013 |
| −xz | 0.020 | 0.034 | 0.023 | 0.008 | −0.149 | 0.013 | 0.035 | 0.012 |
| +xy | 0.006 | 0.019 | −0.006 | −0.004 | −0.013 | 0.121 | 0.028 | 0.012 |
| −xy | −0.006 | −0.020 | 0.006 | 0.004 | 0.013 | −0.120 | 0.028 | 0.013 |

Each column of the stiffness is the difference between two such stresses over 0.012. So C₁₁ = (0.523 − (−0.559))/0.012 = 90.2 GPa. Making the matrix symmetric and giving it the relaxed structure's symmetry changes no entry by more than 0.2 GPa.

| C (GPa) | xx | yy | zz | yz | xz | xy |
| --- | --- | --- | --- | --- | --- | --- |
| xx | 90.2 | 26.7 | 34.0 | −3.4 | −3.5 | 1.0 |
| yy | 26.7 | 66.9 | 32.1 | −3.0 | −6.0 | 3.3 |
| zz | 34.0 | 32.1 | 68.1 | 1.8 | −4.1 | −1.0 |
| yz | −3.4 | −3.0 | 1.8 | 26.1 | −1.5 | −0.7 |
| xz | −3.5 | −6.0 | −4.1 | −1.5 | 24.8 | −2.2 |
| xy | 1.0 | 3.3 | −1.0 | −0.7 | −2.2 | 20.1 |

Its least eigenvalue is 18.8 GPa, so it resists every strain. Its inverse is the compliance S, and one over the sum of S's upper left nine entries is the static bulk modulus under even pressure, 43.9 GPa.

#### Grüneisen parameters

The force constants were calculated again in each of the twelve strained cells. A mode with eigenvector e and angular frequency ω then has γᵢ = −⟨e|∂D/∂εᵢ|e⟩/(2ω²) = −∂ln ω/∂εᵢ, where D is the dynamical matrix, and its volume parameter is the mean of γ along x, y and z. The optical modes at Γ are these. Modes within 0.005 THz share their mean. No separate long-range electric term is added to the phonons, so the splitting of longitudinal from transverse optical modes is missing at Γ and rough near it.

| Mode | THz | Mostly | γ xx | γ yy | γ zz | γ volume |
| --- | --- | --- | --- | --- | --- | --- |
| 4 | 1.52 | O 61% | −2.51 | 4.62 | −1.84 | 0.09 |
| 5 | 1.76 | O 61% | −3.86 | 3.96 | −3.29 | −1.06 |
| 6 | 1.93 | O 52% | −3.81 | 1.47 | 0.93 | −0.47 |
| 7 | 2.14 | O 45% | 0.13 | 2.09 | 2.09 | 1.44 |
| 8 | 2.23 | O 60% | −0.74 | 6.10 | 4.42 | 3.26 |
| 9 | 2.41 | O 56% | −1.63 | 1.41 | 0.56 | 0.11 |
| 10 | 2.54 | O 58% | 0.53 | 1.42 | 1.92 | 1.29 |
| 11 | 2.62 | O 48% | −1.70 | 0.93 | 0.50 | −0.09 |
| 12 | 2.64 | O 51% | −0.01 | 0.89 | 0.81 | 0.56 |
| 13 | 2.80 | O 58% | −0.16 | 3.34 | 1.61 | 1.59 |
| 14 | 2.99 | O 55% | 1.04 | 1.86 | 1.43 | 1.45 |
| 15 | 3.11 | O 44% | 0.60 | 1.70 | 1.29 | 1.20 |
| 16 | 3.17 | O 61% | 0.46 | 1.74 | 1.59 | 1.26 |
| 17 | 3.21 | O 61% | 0.63 | 2.24 | 2.28 | 1.71 |
| 18 | 3.28 | O 54% | 1.47 | 1.99 | 1.37 | 1.61 |
| 19 | 3.35 | O 58% | 0.38 | 1.75 | 1.34 | 1.16 |
| 20 | 3.46 | O 56% | 0.76 | 2.34 | 1.75 | 1.62 |
| 21 | 3.47 | O 54% | 0.77 | 2.49 | 2.09 | 1.78 |
| 22 | 3.61 | O 68% | 1.26 | 2.06 | 1.27 | 1.53 |
| 23 | 3.75 | O 64% | 0.47 | 1.94 | 1.16 | 1.19 |
| 24 | 3.88 | O 63% | 1.06 | 1.26 | 0.91 | 1.08 |
| 25 | 3.90 | O 64% | 0.16 | 2.19 | 2.47 | 1.61 |
| 26 | 3.94 | O 59% | 0.68 | 1.60 | 1.35 | 1.21 |
| 27 | 4.05 | O 64% | 0.68 | 1.69 | 1.60 | 1.32 |
| 28 | 4.11 | O 73% | 0.70 | 1.20 | 1.21 | 1.04 |
| 29 | 4.23 | O 76% | 1.49 | 1.74 | 0.58 | 1.27 |
| 30 | 4.35 | O 72% | −0.06 | 1.61 | 1.62 | 1.06 |
| 31 | 4.38 | O 76% | 1.01 | 1.34 | 0.92 | 1.09 |
| 32 | 4.46 | O 75% | −0.04 | 0.86 | 1.26 | 0.69 |
| 33 | 4.68 | O 75% | 1.88 | 1.38 | 1.66 | 1.64 |
| 34 | 4.82 | O 75% | 0.63 | 2.02 | 0.92 | 1.19 |
| 35 | 5.01 | O 79% | 1.16 | 1.19 | 0.89 | 1.08 |
| 36 | 5.06 | O 82% | 1.05 | 1.80 | 0.83 | 1.23 |
| 37 | 5.31 | O 77% | 1.11 | 1.54 | 1.68 | 1.44 |
| 38 | 5.48 | O 76% | 0.58 | 1.34 | 2.16 | 1.36 |
| 39 | 5.86 | O 46% | 0.37 | 2.01 | 3.09 | 1.82 |
| 40 | 5.97 | Li 49% | −0.08 | 4.56 | −1.08 | 1.13 |
| 41 | 6.17 | O 48% | 0.46 | 1.95 | 3.79 | 2.07 |
| 42 | 6.25 | O 45% | 0.12 | 2.98 | 1.10 | 1.40 |
| 43 | 6.35 | Li 68% | 0.11 | 4.52 | 0.63 | 1.75 |
| 44 | 6.51 | O 63% | 0.53 | 1.91 | 1.37 | 1.27 |
| 45 | 6.70 | O 61% | 3.42 | 0.64 | 0.09 | 1.38 |
| 46 | 6.88 | O 72% | 0.37 | 0.47 | 0.77 | 0.54 |
| 47 | 6.93 | O 52% | 1.17 | 0.99 | 0.77 | 0.98 |
| 48 | 7.09 | O 67% | 0.52 | 0.69 | 0.39 | 0.53 |
| 49 | 7.18 | O 47% | 2.86 | 1.34 | 0.86 | 1.69 |
| 50 | 7.33 | O 64% | 1.53 | 1.28 | 0.73 | 1.18 |
| 51 | 7.42 | O 48% | 0.13 | 3.17 | 1.89 | 1.73 |
| 52 | 7.48 | Li 51% | 4.49 | 0.58 | 0.28 | 1.78 |
| 53 | 7.60 | Li 59% | 5.56 | 1.29 | 1.36 | 2.74 |
| 54 | 7.71 | O 59% | 2.31 | 1.28 | 0.53 | 1.37 |
| 55 | 7.77 | Li 74% | 6.69 | 1.20 | 1.67 | 3.19 |
| 56 | 7.88 | Li 56% | 2.95 | 2.44 | 2.04 | 2.48 |
| 57 | 7.96 | Li 62% | 2.48 | 2.30 | 1.14 | 1.97 |
| 58 | 8.13 | O 67% | 0.37 | 1.75 | 1.28 | 1.13 |
| 59 | 8.23 | Li 51% | 0.30 | 3.55 | 2.34 | 2.07 |
| 60 | 8.40 | O 68% | 1.51 | 2.07 | 1.71 | 1.76 |
| 61 | 8.56 | Li 53% | 1.45 | 2.14 | 1.43 | 1.67 |
| 62 | 8.70 | Li 38% | 1.96 | 1.86 | 1.82 | 1.88 |
| 63 | 8.73 | Li 51% | 1.85 | 2.00 | 0.68 | 1.51 |
| 64 | 8.90 | Li 43% | 3.72 | 1.91 | 1.38 | 2.34 |
| 65 | 9.02 | Li 66% | 3.00 | 2.60 | 2.12 | 2.57 |
| 66 | 9.07 | Li 78% | 5.47 | 1.34 | 2.02 | 2.94 |
| 67 | 9.41 | Li 65% | 0.83 | 2.92 | 2.66 | 2.13 |
| 68 | 9.52 | Li 60% | 5.79 | 0.57 | 0.74 | 2.37 |
| 69 | 9.57 | O 63% | 1.61 | 0.64 | 0.70 | 0.99 |
| 70 | 9.66 | O 72% | 0.83 | 0.39 | 0.44 | 0.55 |
| 71 | 9.76 | O 72% | 1.59 | 0.46 | 0.64 | 0.90 |
| 72 | 9.83 | Li 72% | 4.20 | 0.87 | 1.42 | 2.16 |
| 73 | 9.97 | O 77% | −0.04 | 0.30 | 0.33 | 0.20 |
| 74 | 10.07 | O 58% | 0.38 | 0.29 | 0.27 | 0.31 |
| 75 | 10.32 | O 52% | 0.42 | 0.56 | 1.29 | 0.76 |
| 76 | 10.44 | Li 47% | 1.01 | 0.76 | 2.13 | 1.30 |
| 77 | 10.59 | O 75% | 0.02 | 0.22 | 0.17 | 0.14 |
| 78 | 10.78 | O 78% | 0.29 | 0.47 | −0.04 | 0.24 |
| 79 | 10.88 | O 75% | 0.30 | 0.09 | −0.04 | 0.12 |
| 80 | 10.97 | O 85% | 0.18 | −0.02 | 0.00 | 0.05 |
| 81 | 11.13 | O 82% | 0.19 | 0.47 | 0.30 | 0.32 |
| 82 | 11.15 | O 78% | 0.21 | 0.38 | 0.31 | 0.30 |
| 83 | 11.23 | O 84% | 0.33 | 0.15 | 0.21 | 0.23 |
| 84 | 11.27 | O 79% | 0.27 | 0.38 | 0.38 | 0.34 |
| 85 | 11.31 | O 82% | 0.50 | 0.36 | 0.14 | 0.33 |
| 86 | 11.34 | O 73% | 0.27 | 0.53 | 0.40 | 0.40 |
| 87 | 11.48 | O 81% | 0.61 | 0.28 | 0.29 | 0.39 |
| 88 | 11.50 | O 85% | 0.28 | 0.19 | 0.13 | 0.20 |
| 89 | 11.52 | O 79% | 0.31 | 0.35 | 0.27 | 0.31 |
| 90 | 11.61 | O 74% | 0.34 | 0.51 | 0.54 | 0.46 |
| 91 | 11.72 | O 83% | 0.48 | 0.17 | 0.14 | 0.26 |
| 92 | 11.76 | O 79% | 0.50 | 0.37 | 0.31 | 0.39 |
| 93 | 11.78 | O 85% | 0.48 | 0.26 | 0.37 | 0.37 |
| 94 | 11.86 | O 82% | 0.77 | 0.35 | 0.29 | 0.47 |
| 95 | 11.88 | O 73% | 0.51 | 0.38 | 0.38 | 0.42 |
| 96 | 11.98 | O 74% | 0.33 | 0.62 | 0.58 | 0.51 |
| 97 | 12.05 | O 84% | 0.79 | 0.17 | 0.39 | 0.45 |
| 98 | 12.14 | O 67% | 0.61 | 0.81 | 1.20 | 0.88 |
| 99 | 12.31 | O 80% | 0.77 | 0.48 | 0.77 | 0.68 |
| 100 | 12.34 | O 83% | 0.71 | 0.33 | 0.29 | 0.44 |
| 101 | 15.57 | O 53% | 0.04 | 0.60 | −0.15 | 0.16 |
| 102 | 15.72 | O 51% | 0.03 | 0.68 | 0.26 | 0.32 |
| 103 | 17.32 | O 70% | 0.19 | 0.57 | 0.62 | 0.46 |
| 104 | 17.92 | O 70% | 0.32 | 0.43 | 0.82 | 0.52 |
| 105 | 21.67 | O 83% | 0.05 | 0.47 | 0.42 | 0.31 |
| 106 | 23.03 | O 82% | 0.04 | 0.17 | 0.54 | 0.25 |
| 107 | 23.23 | O 82% | 0.54 | 0.17 | 0.52 | 0.41 |
| 108 | 24.29 | O 82% | 0.42 | 0.29 | 0.59 | 0.43 |
| 109 | 24.81 | O 82% | −0.54 | 0.44 | 0.61 | 0.17 |
| 110 | 26.17 | O 84% | 0.54 | 0.31 | 0.18 | 0.34 |
| 111 | 26.41 | O 89% | 0.58 | 0.04 | 0.09 | 0.24 |
| 112 | 26.55 | O 89% | 0.41 | 0.20 | 0.12 | 0.24 |
| 113 | 27.15 | O 82% | 0.45 | 0.22 | 0.18 | 0.28 |
| 114 | 27.26 | O 74% | 0.30 | 0.20 | 0.25 | 0.25 |
| 115 | 27.53 | O 74% | 0.31 | 0.30 | 0.23 | 0.28 |
| 116 | 27.71 | O 77% | 0.35 | 0.22 | 0.15 | 0.24 |
| 117 | 27.87 | O 87% | 0.28 | 0.22 | 0.11 | 0.20 |
| 118 | 27.98 | O 74% | 0.29 | 0.19 | 0.16 | 0.21 |
| 119 | 28.03 | O 88% | 0.31 | 0.21 | 0.06 | 0.19 |
| 120 | 28.32 | O 69% | 0.30 | 0.17 | 0.20 | 0.22 |
| 121 | 28.47 | O 71% | 0.31 | 0.26 | 0.24 | 0.27 |
| 122 | 28.57 | O 68% | 0.33 | 0.25 | 0.21 | 0.26 |
| 123 | 28.64 | O 69% | 0.29 | 0.20 | 0.29 | 0.26 |
| 124 | 28.93 | O 68% | 0.27 | 0.15 | 0.18 | 0.20 |
| 125 | 29.02 | O 69% | 0.18 | 0.26 | 0.10 | 0.18 |
| 126 | 29.12 | O 69% | 0.22 | 0.15 | 0.09 | 0.15 |
| 127 | 29.16 | O 69% | 0.25 | 0.19 | 0.21 | 0.22 |
| 128 | 29.50 | O 71% | 0.21 | 0.23 | 0.15 | 0.20 |
| 129 | 29.61 | O 68% | 0.19 | 0.15 | 0.10 | 0.15 |
| 130 | 29.79 | O 68% | 0.20 | 0.23 | 0.10 | 0.18 |
| 131 | 30.29 | O 72% | 0.26 | 0.35 | 0.29 | 0.30 |
| 132 | 30.57 | O 72% | 0.27 | 0.33 | 0.30 | 0.30 |

Over the whole mesh, with the branches numbered by frequency at each wave vector:

| Branch | Range (THz) | Mean γ | Its standard deviation | Heat capacity at 300 K (k) | Mostly |
| --- | --- | --- | --- | --- | --- |
| 1 | 0.28 to 1.71 | 1.54 | 1.90 | 0.996 | O 50% |
| 2 | 0.39 to 1.85 | 1.94 | 1.63 | 0.995 | O 49% |
| 3 | 0.69 to 1.94 | 1.20 | 1.46 | 0.994 | O 52% |
| 4 | 1.47 to 2.05 | 1.24 | 1.17 | 0.993 | O 54% |
| 5 | 1.66 to 2.19 | 0.85 | 0.93 | 0.992 | O 54% |
| 6 | 1.81 to 2.25 | 1.02 | 0.89 | 0.991 | O 53% |
| 7 | 1.90 to 2.35 | 1.17 | 0.70 | 0.990 | O 54% |
| 8 | 2.14 to 2.47 | 1.26 | 0.71 | 0.989 | O 55% |
| 9 | 2.25 to 2.52 | 1.15 | 0.60 | 0.988 | O 54% |
| 10 | 2.41 to 2.62 | 1.14 | 0.50 | 0.986 | O 53% |
| 11 | 2.52 to 2.71 | 1.04 | 0.49 | 0.985 | O 56% |
| 12 | 2.61 to 2.82 | 1.09 | 0.52 | 0.984 | O 56% |
| 13 | 2.72 to 2.90 | 1.41 | 0.38 | 0.983 | O 56% |
| 14 | 2.82 to 3.01 | 1.34 | 0.38 | 0.982 | O 55% |
| 15 | 2.93 to 3.12 | 1.49 | 0.40 | 0.981 | O 53% |
| 16 | 3.00 to 3.21 | 1.51 | 0.39 | 0.980 | O 55% |
| 17 | 3.05 to 3.31 | 1.63 | 0.33 | 0.978 | O 56% |
| 18 | 3.16 to 3.43 | 1.57 | 0.34 | 0.977 | O 57% |
| 19 | 3.23 to 3.52 | 1.53 | 0.31 | 0.976 | O 58% |
| 20 | 3.32 to 3.62 | 1.47 | 0.26 | 0.975 | O 60% |
| 21 | 3.38 to 3.70 | 1.45 | 0.31 | 0.973 | O 59% |
| 22 | 3.47 to 3.80 | 1.39 | 0.28 | 0.972 | O 60% |
| 23 | 3.61 to 3.90 | 1.35 | 0.35 | 0.971 | O 62% |
| 24 | 3.75 to 3.99 | 1.29 | 0.28 | 0.969 | O 66% |
| 25 | 3.80 to 4.06 | 1.32 | 0.34 | 0.968 | O 64% |
| 26 | 3.93 to 4.13 | 1.40 | 0.30 | 0.966 | O 64% |
| 27 | 4.00 to 4.21 | 1.42 | 0.27 | 0.965 | O 65% |
| 28 | 4.08 to 4.31 | 1.38 | 0.23 | 0.963 | O 69% |
| 29 | 4.17 to 4.39 | 1.23 | 0.23 | 0.962 | O 72% |
| 30 | 4.27 to 4.48 | 1.37 | 0.23 | 0.960 | O 71% |
| 31 | 4.37 to 4.60 | 1.30 | 0.25 | 0.958 | O 73% |
| 32 | 4.46 to 4.70 | 1.27 | 0.22 | 0.957 | O 74% |
| 33 | 4.56 to 4.77 | 1.36 | 0.16 | 0.955 | O 76% |
| 34 | 4.71 to 4.91 | 1.51 | 0.20 | 0.952 | O 75% |
| 35 | 4.82 to 5.05 | 1.29 | 0.17 | 0.950 | O 77% |
| 36 | 4.99 to 5.22 | 1.44 | 0.31 | 0.946 | O 75% |
| 37 | 5.21 to 5.37 | 1.54 | 0.16 | 0.942 | O 74% |
| 38 | 5.35 to 5.51 | 1.42 | 0.09 | 0.939 | O 77% |
| 39 | 5.64 to 5.93 | 1.78 | 0.16 | 0.931 | O 47% |
| 40 | 5.87 to 6.05 | 1.51 | 0.21 | 0.927 | O 43% |
| 41 | 5.98 to 6.20 | 1.91 | 0.15 | 0.924 | O 38% |
| 42 | 6.11 to 6.31 | 1.83 | 0.22 | 0.922 | O 39% |
| 43 | 6.28 to 6.51 | 1.43 | 0.21 | 0.917 | O 54% |
| 44 | 6.43 to 6.66 | 1.40 | 0.28 | 0.914 | O 54% |
| 45 | 6.56 to 6.84 | 1.25 | 0.23 | 0.910 | O 57% |
| 46 | 6.69 to 6.90 | 0.84 | 0.18 | 0.907 | O 64% |
| 47 | 6.84 to 7.05 | 0.90 | 0.18 | 0.903 | O 63% |
| 48 | 6.95 to 7.15 | 0.93 | 0.21 | 0.901 | O 63% |
| 49 | 7.03 to 7.25 | 1.08 | 0.23 | 0.898 | O 62% |
| 50 | 7.19 to 7.37 | 1.33 | 0.32 | 0.894 | O 57% |
| 51 | 7.30 to 7.49 | 1.48 | 0.32 | 0.892 | O 50% |
| 52 | 7.37 to 7.56 | 1.35 | 0.33 | 0.889 | O 54% |
| 53 | 7.50 to 7.74 | 1.47 | 0.39 | 0.885 | O 54% |
| 54 | 7.68 to 7.79 | 2.19 | 0.63 | 0.881 | Li 55% |
| 55 | 7.76 to 7.89 | 2.42 | 0.46 | 0.880 | Li 55% |
| 56 | 7.83 to 7.98 | 2.27 | 0.29 | 0.877 | Li 53% |
| 57 | 7.92 to 8.14 | 1.67 | 0.39 | 0.873 | O 45% |
| 58 | 8.08 to 8.33 | 1.53 | 0.26 | 0.868 | O 44% |
| 59 | 8.22 to 8.44 | 1.79 | 0.45 | 0.864 | Li 47% |
| 60 | 8.39 to 8.55 | 1.77 | 0.25 | 0.860 | O 44% |
| 61 | 8.50 to 8.65 | 1.79 | 0.25 | 0.857 | O 45% |
| 62 | 8.58 to 8.76 | 1.83 | 0.30 | 0.854 | Li 44% |
| 63 | 8.64 to 8.83 | 1.88 | 0.31 | 0.852 | Li 50% |
| 64 | 8.77 to 8.98 | 2.14 | 0.33 | 0.847 | Li 57% |
| 65 | 8.96 to 9.15 | 2.37 | 0.35 | 0.843 | Li 67% |
| 66 | 9.10 to 9.34 | 2.43 | 0.26 | 0.837 | Li 74% |
| 67 | 9.33 to 9.54 | 1.83 | 0.36 | 0.830 | Li 62% |
| 68 | 9.51 to 9.64 | 1.27 | 0.55 | 0.825 | O 52% |
| 69 | 9.59 to 9.78 | 1.01 | 0.44 | 0.822 | O 57% |
| 70 | 9.66 to 9.88 | 0.71 | 0.38 | 0.819 | O 69% |
| 71 | 9.78 to 10.06 | 0.78 | 0.25 | 0.814 | O 65% |
| 72 | 9.85 to 10.21 | 0.96 | 0.46 | 0.811 | O 58% |
| 73 | 9.97 to 10.39 | 1.01 | 0.28 | 0.807 | O 48% |
| 74 | 10.08 to 10.45 | 0.79 | 0.24 | 0.803 | O 47% |
| 75 | 10.30 to 10.60 | 0.63 | 0.16 | 0.797 | O 56% |
| 76 | 10.44 to 10.69 | 0.65 | 0.42 | 0.791 | O 62% |
| 77 | 10.59 to 10.81 | 0.57 | 0.24 | 0.788 | O 65% |
| 78 | 10.78 to 10.93 | 0.27 | 0.13 | 0.783 | O 73% |
| 79 | 10.85 to 10.98 | 0.21 | 0.07 | 0.780 | O 75% |
| 80 | 10.95 to 11.07 | 0.19 | 0.07 | 0.777 | O 78% |
| 81 | 11.04 to 11.14 | 0.25 | 0.08 | 0.774 | O 79% |
| 82 | 11.10 to 11.20 | 0.27 | 0.07 | 0.772 | O 78% |
| 83 | 11.18 to 11.29 | 0.29 | 0.06 | 0.770 | O 80% |
| 84 | 11.21 to 11.33 | 0.30 | 0.06 | 0.768 | O 79% |
| 85 | 11.26 to 11.39 | 0.36 | 0.09 | 0.766 | O 79% |
| 86 | 11.34 to 11.43 | 0.38 | 0.09 | 0.764 | O 79% |
| 87 | 11.39 to 11.50 | 0.33 | 0.06 | 0.762 | O 80% |
| 88 | 11.44 to 11.55 | 0.36 | 0.08 | 0.760 | O 80% |
| 89 | 11.49 to 11.63 | 0.39 | 0.06 | 0.758 | O 80% |
| 90 | 11.56 to 11.66 | 0.41 | 0.07 | 0.756 | O 79% |
| 91 | 11.61 to 11.75 | 0.42 | 0.08 | 0.754 | O 79% |
| 92 | 11.67 to 11.82 | 0.45 | 0.07 | 0.751 | O 78% |
| 93 | 11.75 to 11.87 | 0.48 | 0.07 | 0.749 | O 77% |
| 94 | 11.82 to 11.99 | 0.55 | 0.11 | 0.746 | O 75% |
| 95 | 11.89 to 12.06 | 0.57 | 0.14 | 0.743 | O 77% |
| 96 | 11.97 to 12.12 | 0.62 | 0.14 | 0.741 | O 76% |
| 97 | 12.05 to 12.22 | 0.64 | 0.15 | 0.738 | O 76% |
| 98 | 12.11 to 12.28 | 0.76 | 0.09 | 0.735 | O 74% |
| 99 | 12.25 to 12.45 | 0.68 | 0.06 | 0.730 | O 75% |
| 100 | 12.31 to 12.65 | 0.61 | 0.06 | 0.725 | O 79% |
| 101 | 15.57 to 15.62 | 0.18 | 0.01 | 0.610 | O 52% |
| 102 | 15.70 to 15.77 | 0.33 | 0.01 | 0.605 | O 51% |
| 103 | 17.28 to 17.35 | 0.46 | 0.00 | 0.547 | O 70% |
| 104 | 17.91 to 17.93 | 0.52 | 0.00 | 0.526 | O 70% |
| 105 | 21.68 to 22.34 | 0.28 | 0.02 | 0.390 | O 83% |
| 106 | 22.43 to 23.04 | 0.26 | 0.02 | 0.367 | O 82% |
| 107 | 23.29 to 24.08 | 0.41 | 0.02 | 0.338 | O 81% |
| 108 | 23.91 to 24.83 | 0.37 | 0.06 | 0.322 | O 80% |
| 109 | 24.82 to 25.61 | 0.23 | 0.04 | 0.303 | O 80% |
| 110 | 26.17 to 26.25 | 0.36 | 0.01 | 0.274 | O 84% |
| 111 | 26.36 to 26.47 | 0.26 | 0.01 | 0.269 | O 88% |
| 112 | 26.54 to 26.79 | 0.22 | 0.02 | 0.263 | O 90% |
| 113 | 26.92 to 27.18 | 0.29 | 0.01 | 0.254 | O 83% |
| 114 | 27.15 to 27.39 | 0.26 | 0.02 | 0.250 | O 75% |
| 115 | 27.34 to 27.63 | 0.26 | 0.01 | 0.244 | O 74% |
| 116 | 27.58 to 27.74 | 0.25 | 0.01 | 0.240 | O 78% |
| 117 | 27.75 to 27.90 | 0.23 | 0.02 | 0.237 | O 81% |
| 118 | 27.86 to 27.99 | 0.20 | 0.01 | 0.234 | O 81% |
| 119 | 28.00 to 28.08 | 0.20 | 0.01 | 0.232 | O 85% |
| 120 | 28.12 to 28.44 | 0.25 | 0.01 | 0.227 | O 70% |
| 121 | 28.38 to 28.53 | 0.25 | 0.03 | 0.223 | O 70% |
| 122 | 28.51 to 28.68 | 0.22 | 0.03 | 0.220 | O 69% |
| 123 | 28.66 to 28.84 | 0.23 | 0.03 | 0.217 | O 70% |
| 124 | 28.82 to 29.00 | 0.22 | 0.03 | 0.214 | O 69% |
| 125 | 28.94 to 29.15 | 0.21 | 0.03 | 0.211 | O 70% |
| 126 | 29.12 to 29.32 | 0.19 | 0.02 | 0.208 | O 69% |
| 127 | 29.16 to 29.53 | 0.19 | 0.02 | 0.206 | O 69% |
| 128 | 29.32 to 29.72 | 0.19 | 0.01 | 0.202 | O 69% |
| 129 | 29.56 to 29.84 | 0.18 | 0.02 | 0.199 | O 69% |
| 130 | 29.78 to 30.09 | 0.21 | 0.01 | 0.194 | O 69% |
| 131 | 30.30 to 30.59 | 0.29 | 0.00 | 0.184 | O 71% |
| 132 | 30.53 to 30.76 | 0.27 | 0.01 | 0.181 | O 71% |

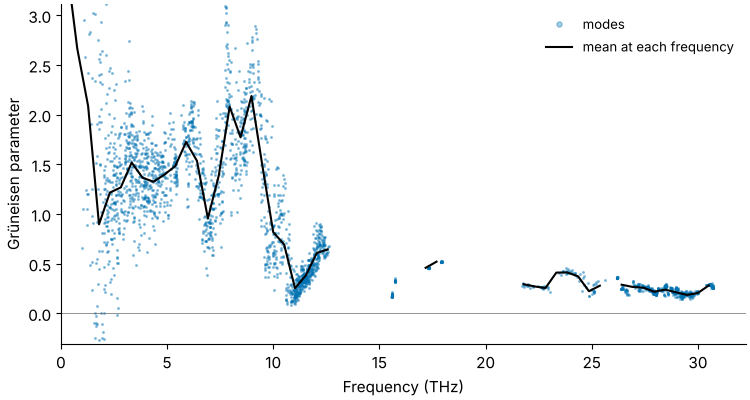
The volume Grüneisen parameters of 2,500 modes of S39 picked at random from the mesh, of which 24 lie outside the plot. A positive one softens as the crystal swells. Modes with a negative one hold 1.2% of the heat capacity at 300 K.

#### Expansion to first order

Warming at a fixed cell builds up a thermal pressure, positive in compression, whose slope with temperature is Σ c·γᵢ/V over the modes, where c is a mode's heat capacity. Letting the cell yield turns that into α = S·Σ c·γ/V. At 300 K, Cv = 2.2111 k per atom and V = 12.404 Å³ per atom, so Cv/V = 2.4610 MPa/K.

| Direction | γ, weighted by heat capacity | Thermal pressure's slope (MPa/K) | α (10⁻⁶/K) |
| --- | --- | --- | --- |
| xx | 0.924 | 2.273 | 8.10 |
| yy | 1.435 | 3.531 | 48.08 |
| zz | 1.010 | 2.484 | 11.68 |
| yz | −0.104 | −0.255 | −2.56 |
| xz | 0.234 | 0.576 | 35.83 |
| xy | −0.147 | −0.362 | −21.84 |

The first three add up to a volume coefficient of 67.9×10⁻⁶/K, and the shears are engineering strains. The tensor's principal values are −9.1, 25.1, 51.8×10⁻⁶/K. Zero-point motion alone swells the static cell by 1.33% in volume. The heat capacity at constant pressure adds T·V·α·C·α, which is 0.0664 k per atom at 300 K.

| T (K) | γ = αBV/Cv | α along a (10⁻⁶/K) | along b | along c | α volume | Volume over the static one (%) | Cp (J/(K mol of atoms)) |
| --- | --- | --- | --- | --- | --- | --- | --- |
| 30 | 1.814 | −2.90 | 9.37 | 1.67 | 7.92 | 1.337 | 1.435 |
| 40 | 1.724 | −3.60 | 14.27 | 2.93 | 13.15 | 1.347 | 2.507 |
| 50 | 1.676 | −3.71 | 18.64 | 4.14 | 18.35 | 1.363 | 3.603 |
| 75 | 1.593 | −2.47 | 27.67 | 6.61 | 30.26 | 1.424 | 6.266 |
| 100 | 1.518 | −0.39 | 34.32 | 8.53 | 40.01 | 1.513 | 8.727 |
| 125 | 1.452 | 1.62 | 39.03 | 10.08 | 47.49 | 1.622 | 10.856 |
| 150 | 1.399 | 3.29 | 42.36 | 11.30 | 53.09 | 1.748 | 12.632 |
| 200 | 1.318 | 5.65 | 46.52 | 13.05 | 60.48 | 2.034 | 15.355 |
| 250 | 1.258 | 7.13 | 48.89 | 14.17 | 64.94 | 2.348 | 17.367 |
| 300 | 1.211 | 8.10 | 50.37 | 14.93 | 67.86 | 2.681 | 18.936 |
| 350 | 1.175 | 8.78 | 51.36 | 15.47 | 69.88 | 3.026 | 20.191 |
| 400 | 1.147 | 9.28 | 52.06 | 15.86 | 71.33 | 3.379 | 21.207 |
| 450 | 1.125 | 9.65 | 52.57 | 16.15 | 72.41 | 3.738 | 22.040 |
| 500 | 1.108 | 9.93 | 52.96 | 16.38 | 73.24 | 4.102 | 22.731 |
| 600 | 1.084 | 10.32 | 53.48 | 16.69 | 74.39 | 4.841 | 23.808 |

Under 30 K the mesh is too coarse for the few modes that count. By 700 K the strain from warming has passed 1.7% in the mean or 3% in one direction, and a theory of first order gives no value.

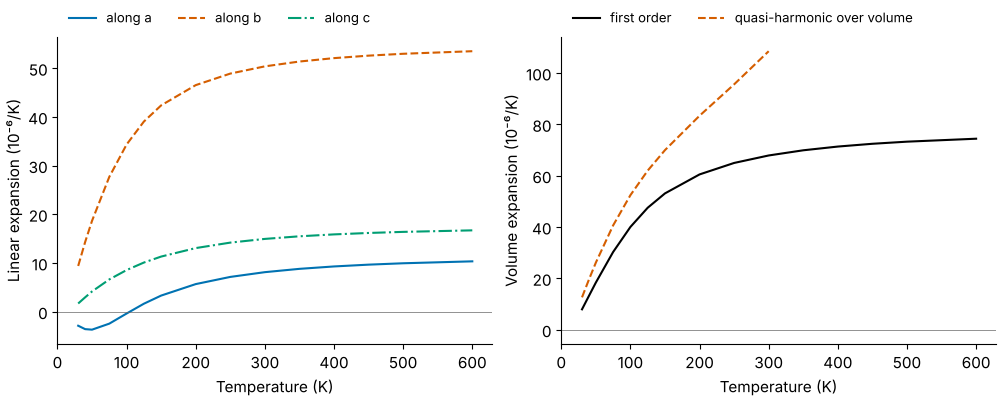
The coefficients of thermal expansion of S39, along the conventional cell's axes to first order (left) and of its volume (right). The first-order curves end before the strain from warming passes 1.7% in the mean or 3% in one direction. The quasi-harmonic curve ends where its least free energy leaves the volumes in the fit, or at 1,000 K.

#### The quasi-harmonic approximation over volume

At each of these volumes the cell's shape and the atoms were relaxed in the static potential, and the phonons were calculated again. Energies are in meV per atom, the static one being measured from the static minimum.

| Change (%) | Volume (Å³/atom) | Static energy | Static pressure (GPa) | Lowest mode (THz) | Mean (THz) | Phonons' free energy at 0 K | 300 K | 600 K | 900 K | In the fit |
| --- | --- | --- | --- | --- | --- | --- | --- | --- | --- | --- |
| −3.5 | 11.970 | 2.31 | 1.787 | 0.31 | 12.053 | 74.77 | 45.23 | −41.46 | −163.93 | yes |
| −2.0 | 12.156 | 0.72 | 0.964 | 0.31 | 11.935 | 74.04 | 44.00 | −43.58 | −167.02 | yes |
| −1.0 | 12.280 | 0.18 | 0.460 | 0.29 | 11.858 | 73.56 | 43.14 | −45.12 | −169.27 | yes |
| 0.0 | 12.404 | 0.00 | 0.000 | 0.29 | 11.782 | 73.09 | 42.18 | −46.85 | −171.80 | yes |
| 1.0 | 12.528 | 0.16 | −0.417 | 0.27 | 11.712 | 72.65 | 41.26 | −48.51 | −174.25 | yes |
| 2.0 | 12.652 | 0.63 | −0.764 | 0.23 | 11.651 | 72.27 | 40.34 | −50.22 | −176.77 | yes |
| 3.5 | 12.838 | 1.71 | −1.089 | 0.17 | 11.593 | 71.92 | 39.30 | −52.21 | −179.72 | yes |
| 5.0 | 13.024 | 3.04 | −1.153 | 0.09i | 11.587 | 71.88 | 38.79 | −53.24 | −181.27 | no |
| 7.0 | 13.272 | 4.87 | −1.294 | 0.09i | 11.584 | 71.86 | 38.63 | −53.55 | −181.73 | no |
| 9.5 | 13.583 | 7.85 | −1.795 | 0.12 | 11.488 | 71.27 | 37.29 | −56.02 | −185.37 | no |

Modes that are imaginary or under 0.1 THz are left out of the sums, and take their entropy with them. So the fit uses the longest run of volumes round the static one in which a real lowest mode keeps a third of its frequency, the share that is left out changes by under 0.05%, the cell relaxed, and the results lie on smooth curves.

The static energy is fitted by a third-order Birch–Murnaghan curve, which gives the calculated pressures within 0.07 GPa, and the phonons' free energy by a parabola, which misses it at 300 K by at most 0.123 meV per atom. Their sum F is least at the equilibrium volume. There B = V·∂²F/∂V², α = (∂s/∂V)/B with s the entropy, and Cp = Cv + T·V·B·α².

| T (K) | Volume (Å³/atom) | B (GPa) | α volume (10⁻⁶/K) | The same to first order | Cp (J/(K mol of atoms)) |
| --- | --- | --- | --- | --- | --- |
| 0 | 12.5548 | 41.3 | 0.0 | 0.0 | 0.000 |
| 50 | 12.5613 | 40.6 | 26.1 | 18.3 | 3.711 |
| 75 | 12.5720 | 39.7 | 40.6 | 30.3 | 6.405 |
| 100 | 12.5867 | 38.7 | 52.4 | 40.0 | 8.880 |
| 125 | 12.6047 | 37.6 | 62.0 | 47.5 | 11.015 |
| 150 | 12.6256 | 36.4 | 70.0 | 53.1 | 12.795 |
| 200 | 12.6742 | 33.9 | 83.3 | 60.5 | 15.540 |
| 250 | 12.7309 | 31.4 | 95.6 | 64.9 | 17.606 |
| 300 | 12.7960 | 28.7 | 108.5 | 67.9 | 19.271 |

By 350 K the least free energy has left the volumes in the fit, and no value is given.

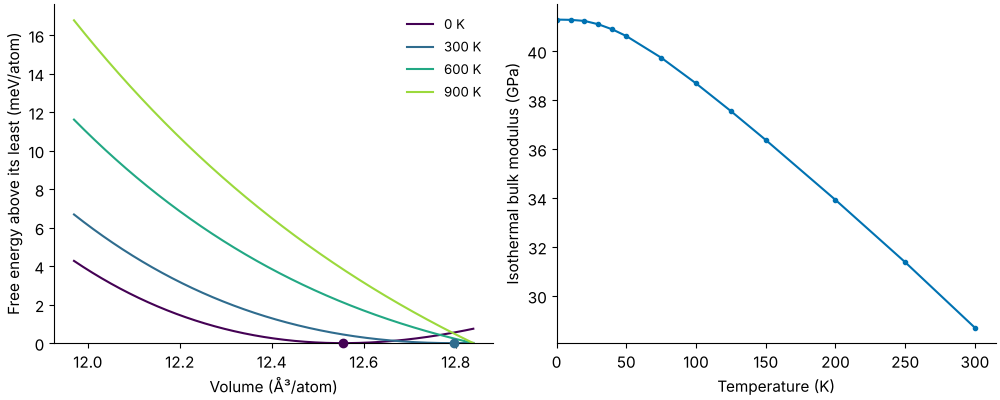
The fitted quasi-harmonic free energy of S39 against volume, each curve measured from its own lowest value, with a dot on each minimum that lies inside the range (left). The bulk modulus is the curvature at the minimum (right).

#### Error bars

The first-order calculation was repeated with a supercell of 1452 atoms, a mesh of 6×6×4 and strains of ±1.0%. Its lowest mode is 0.40 THz. At 300 K the two runs give the following.

| Run | α along a (10⁻⁶/K) | along b | along c | α volume | γ = αBV/Cv | Static B (GPa) | Cp (J/(K mol of atoms)) | Entropy (J/(K mol of atoms)) |
| --- | --- | --- | --- | --- | --- | --- | --- | --- |
| Main | 8.10 | 50.37 | 14.93 | 67.86 | 1.21 | 43.91 | 18.94 | 20.89 |
| Repeated | 10.07 | 49.22 | 12.91 | 69.84 | 1.25 | 43.97 | 18.94 | 20.89 |

The fit over volume was repeated without an outer volume.

| Fit | B (GPa) | α volume (10⁻⁶/K) |
| --- | --- | --- |
| All volumes | 28.70 | 108.47 |
| Without the smallest | 31.42 | 92.35 |

| Value | Source | Arithmetic | Change |
| --- | --- | --- | --- |
| Volume expansion, first order (10⁻⁶/K) | supercell, mesh and strain | 69.84 − 67.86 | 1.98 |
| Volume expansion, first order (10⁻⁶/K) | the two theories | 108.47 − 67.86 | 40.61 |
| Volume expansion, quasi-harmonic over volume (10⁻⁶/K) | the two theories | 67.86 − 108.47 | −40.61 |
| Volume expansion, quasi-harmonic over volume (10⁻⁶/K) | the fit's range | 92.35 − 108.47 | −16.12 |
| Grüneisen parameter, αBV/Cv | supercell, mesh and strain | 1.25 − 1.21 | 0.04 |
| Grüneisen parameter, αBV/Cv | the two theories | 40.61 × 0.0178, which is BV/Cv in 10⁶ K | 0.72 |
| Cp (J/(K mol of atoms)) | supercell, mesh and strain | 18.94 − 18.94 | 0.00 |
| Cp (J/(K mol of atoms)) | the expansion's bar | 2 × 40.66/85.98 × 0.55, which is Cp − Cv; 85.98 is the sum of the principal expansions without their signs | 0.52 |
| Vibrational entropy (J/(K mol of atoms)) | supercell, mesh and strain | 20.89 − 20.89 | 0.00 |
| Static bulk modulus (GPa) | supercell, mesh and strain | 43.97 − 43.91 | 0.06 |
| Bulk modulus, quasi-harmonic over volume (GPa) | the fit's range | 31.42 − 28.70 | 2.72 |

A value's bar is the root of the sum of the squares of its changes, and at least one in the last place that is printed.

### The polymorph's values

| At 300 K | Value | Error bar | The bar covers |
| --- | --- | --- | --- |
| Volume expansion, first order (10⁻⁶/K) | 67.9 | ±40.7 | supercell, mesh and strain; the two theories |
| Volume expansion, quasi-harmonic over volume (10⁻⁶/K) | 108.5 | ±43.7 | the two theories; the fit's range |
| Grüneisen parameter, αBV/Cv | 1.21 | ±0.72 | supercell, mesh and strain; the two theories |
| Cp (J/(K mol of atoms)) | 18.94 | ±0.52 | supercell, mesh and strain; the expansion's bar |
| Vibrational entropy (J/(K mol of atoms)) | 20.89 | ±0.01 | supercell, mesh and strain |
| Static bulk modulus (GPa) | 43.9 | ±0.1 | supercell, mesh and strain |
| Bulk modulus, quasi-harmonic over volume (GPa) | 28.7 | ±2.7 | the fit's range |
| Cp (J/(g K)) | 0.840 | ±0.023 | supercell, mesh and strain; the expansion's bar |
| Debye temperature of the hot limit, from the mean square frequency (K) | 915 | not calculated | nothing |

The linear expansion of S39 at 300 K, to first order and in 10⁻⁶/K, is:

| Run | Along a | Along b | Along c | Least principal value | Middle | Greatest |
| --- | --- | --- | --- | --- | --- | --- |
| Main | 8.1 | 50.4 | 14.9 | −9.1 | 25.1 | 51.8 |
| Repeated with other settings | 10.1 | 49.2 | 12.9 | −7.7 | 27.8 | 49.8 |

As a test, six supercells were drawn from the harmonic phonons' own distribution of displacements, with zero-point motion. This is the rms force that the harmonic constants miss in them, as a share of the whole, at the first of 100, 300 and 600 K where it passes 40%. The test's supercell is smaller than the phonons', and has harmonic constants of its own. A large share need not shift an element's mean frequency much.

| T (K) | All atoms of S39 | Li | O | Na | Cr | Cu |
| --- | --- | --- | --- | --- | --- | --- |
| 100 | 19% | 41% | 19% | 30% | 17% | 38% |
| 600 | 44% | 77% | 47% | 70% | 32% | 67% |

No bar covers anharmonicity beyond the quasi-harmonic level or the functional's error. For these phonons DFT's structure of S39 was relaxed afresh in the learned potential, which changed it by 1.8% in volume and up to 0.55 Å in an atom's place. The phonons are those of the result, which can differ from the search's structure too. In S39 44% of the rms force at 600 K isn't harmonic, so its values at that temperature and above are rough. For Li in S39 41% of the rms force isn't harmonic at 100 K, so that element's motion is rough from there. No separate long-range electric term is added to the phonons, so the splitting of longitudinal from transverse optical modes is missing at Γ and rough near it. Values above room temperature assume that the phase survives.

The route over volume fits a parabola to the phonons' free energy and entropy. On the same volumes, other polynomials give:

| T (K) | Fit | Volume expansion (10⁻⁶/K) | Bulk modulus (GPa) |
| --- | --- | --- | --- |
| 300 | Parabola, as above | 108.5 | 28.7 |
| 300 | Cubic | 57.0 | 48.3 |
| 300 | Quartic | 47.2 | 57.9 |

So these quasi-harmonic values hang on the fit's order, which no bar covers. The higher orders also follow the noise more, so they don't replace the parabola's.

## Thermal conductivity of the lattice of polymorph S39

The phonons here are calculated in the learned interatomic potential that was used for the structure search.

Phonons carry heat in two ways. Each mode travels as a particle until it is scattered, which gives κ = Σ c·v·v·τ/V from its heat capacity c, group velocity v and lifetime τ. Where branches lie closer together than their widths, heat also passes between them like a wave. That second part, the coherence, comes from the terms of the Green–Kubo formula that join two different branches at one wave vector, each weighted by a Lorentzian of their difference in frequency with the sum of their widths. It is negligible in simple crystals, but its share grows with temperature, and it can dominate in large or soft cells. Both need the modes' widths, and so the cubic part of the energy.

### Polymorph S39

The structure (44 atoms in the primitive cell) is at rest in the potential, and its harmonic constants come from a supercell of 3300 atoms.

#### How anharmonic it is

Six supercells were drawn at each temperature from the harmonic phonons' own distribution of displacements, with zero-point motion and without modes under 0.3 THz. The measure is the rms of the force that the harmonic constants miss, over the rms of the whole force. The test's supercell is smaller than the phonons', and has harmonic constants of its own. Perturbation theory is taken here to be rough where that passes 0.4.

| T (K) | All atoms | Li | O | Na | Cr | Cu |
| --- | --- | --- | --- | --- | --- | --- |
| 100 | 0.188 | 0.407 | 0.194 | 0.300 | 0.174 | 0.375 |
| 300 | 0.292 | 0.566 | 0.320 | 0.425 | 0.228 | 0.683 |
| 600 | 0.436 | 0.769 | 0.473 | 0.700 | 0.316 | 0.667 |

#### Third-order force constants

Each atom of the primitive cell was moved by ±0.03 Å along each axis, together with each atom within 5.01 Å of it, in a supercell of 176 atoms. That took 68,184 supercells. From the force F on a third atom, Φ = −[F(+,+) − F(+,−) − F(−,+) + F(−,−)]/(4h²), where h is the step. The constants were kept for the 38,780 ordered sets of three atoms, the first in the primitive cell, that all lie within that range of one another. They should not depend on the order of the three, and averaging over the orders changed them by 0.26%. They should also sum to zero over any one atom, since moving the whole crystal costs nothing. The cut-off breaks that rule slightly, and restoring it changed them by 1.00%.

#### Widths

A mode decays into two others, or merges with one, at a rate given by the golden rule, and its width is that rate over 2π. The sum runs over a mesh of 90 wave vectors, of which 46 are distinct, with tetrahedra for the conservation of energy. Natural isotopes add a width that doesn't depend on temperature. Widths here are full widths in THz, and a lifetime is τ = 1/(2π × width). These are the optical modes at Γ. The rule fails for a mode that is wider than its frequency, and overstates the isotopes' width in a flat branch. No separate long-range electric term is added to the phonons, so the splitting of longitudinal from transverse optical modes is missing at Γ and rough near it.

| Mode | THz | Width at 100 K | 300 K | 600 K | From isotopes | Lifetime at 300 K (ps) |
| --- | --- | --- | --- | --- | --- | --- |
| 4 | 1.52 | 0.0718 | 0.2755 | 0.5679 | 0.0000 | 0.578 |
| 5 | 1.76 | 0.0681 | 0.2523 | 0.5177 | 0.0000 | 0.631 |
| 6 | 1.93 | 0.0536 | 0.2033 | 0.4192 | 0.0001 | 0.782 |
| 7 | 2.14 | 0.0270 | 0.1001 | 0.2057 | 0.0001 | 1.59 |
| 8 | 2.23 | 0.0528 | 0.2056 | 0.4252 | 0.0001 | 0.774 |
| 9 | 2.41 | 0.0411 | 0.1572 | 0.3244 | 0.0001 | 1.01 |
| 10 | 2.54 | 0.0220 | 0.0985 | 0.2078 | 0.0003 | 1.61 |
| 11 | 2.62 | 0.0469 | 0.1816 | 0.3753 | 0.0002 | 0.876 |
| 12 | 2.64 | 0.0385 | 0.1559 | 0.3245 | 0.0001 | 1.02 |
| 13 | 2.80 | 0.0491 | 0.1995 | 0.4154 | 0.0003 | 0.796 |
| 14 | 2.99 | 0.0295 | 0.1158 | 0.2398 | 0.0002 | 1.37 |
| 15 | 3.11 | 0.0554 | 0.2003 | 0.4114 | 0.0010 | 0.790 |
| 16 | 3.17 | 0.0556 | 0.2044 | 0.4204 | 0.0003 | 0.778 |
| 17 | 3.21 | 0.0716 | 0.2635 | 0.5430 | 0.0003 | 0.604 |
| 18 | 3.28 | 0.0553 | 0.2149 | 0.4453 | 0.0004 | 0.739 |
| 19 | 3.35 | 0.1146 | 0.3842 | 0.7809 | 0.0002 | 0.414 |
| 20 | 3.46 | 0.0802 | 0.2765 | 0.5648 | 0.0003 | 0.575 |
| 21 | 3.47 | 0.0497 | 0.1881 | 0.3892 | 0.0003 | 0.845 |
| 22 | 3.61 | 0.0538 | 0.2037 | 0.4212 | 0.0002 | 0.781 |
| 23 | 3.75 | 0.0776 | 0.2719 | 0.5563 | 0.0002 | 0.585 |
| 24 | 3.88 | 0.0517 | 0.1984 | 0.4109 | 0.0003 | 0.801 |
| 25 | 3.90 | 0.0798 | 0.2731 | 0.5575 | 0.0003 | 0.582 |
| 26 | 3.94 | 0.0943 | 0.3136 | 0.6375 | 0.0003 | 0.507 |
| 27 | 4.05 | 0.1440 | 0.4693 | 0.9509 | 0.0002 | 0.339 |
| 28 | 4.11 | 0.0901 | 0.3079 | 0.6290 | 0.0002 | 0.516 |
| 29 | 4.23 | 0.0724 | 0.2667 | 0.5499 | 0.0003 | 0.596 |
| 30 | 4.35 | 0.0987 | 0.3436 | 0.7044 | 0.0004 | 0.463 |
| 31 | 4.38 | 0.0423 | 0.1541 | 0.3176 | 0.0002 | 1.03 |
| 32 | 4.46 | 0.1606 | 0.4993 | 1.0070 | 0.0002 | 0.319 |
| 33 | 4.68 | 0.0983 | 0.3294 | 0.6719 | 0.0002 | 0.483 |
| 34 | 4.82 | 0.1069 | 0.3699 | 0.7570 | 0.0005 | 0.430 |
| 35 | 5.01 | 0.0691 | 0.2334 | 0.4755 | 0.0001 | 0.682 |
| 36 | 5.06 | 0.1042 | 0.3572 | 0.7297 | 0.0002 | 0.445 |
| 37 | 5.31 | 0.0935 | 0.3182 | 0.6506 | 0.0014 | 0.498 |
| 38 | 5.48 | 0.0832 | 0.2737 | 0.5575 | 0.0004 | 0.581 |
| 39 | 5.86 | 0.1995 | 0.6533 | 1.3331 | 0.0017 | 0.243 |
| 40 | 5.97 | 0.3145 | 1.0321 | 2.0994 | 0.1336 | 0.137 |
| 41 | 6.17 | 0.2189 | 0.7086 | 1.4443 | 0.0015 | 0.224 |
| 42 | 6.25 | 0.2412 | 0.7788 | 1.5796 | 0.0350 | 0.196 |
| 43 | 6.35 | 0.2967 | 0.9440 | 1.9108 | 0.0236 | 0.164 |
| 44 | 6.51 | 0.1753 | 0.5466 | 1.1040 | 0.0105 | 0.286 |
| 45 | 6.70 | 0.1578 | 0.4852 | 0.9796 | 0.0043 | 0.325 |
| 46 | 6.88 | 0.1146 | 0.3423 | 0.6884 | 0.0028 | 0.461 |
| 47 | 6.93 | 0.1848 | 0.5700 | 1.1498 | 0.0109 | 0.274 |
| 48 | 7.09 | 0.1659 | 0.4927 | 0.9911 | 0.0020 | 0.322 |
| 49 | 7.18 | 0.1930 | 0.6241 | 1.2665 | 0.0162 | 0.249 |
| 50 | 7.33 | 0.2123 | 0.6473 | 1.3047 | 0.0167 | 0.240 |
| 51 | 7.42 | 0.2048 | 0.6347 | 1.2811 | 0.0161 | 0.245 |
| 52 | 7.48 | 0.2019 | 0.6537 | 1.3270 | 0.0493 | 0.226 |
| 53 | 7.60 | 0.2327 | 0.8007 | 1.6386 | 0.0360 | 0.190 |
| 54 | 7.71 | 0.1840 | 0.5672 | 1.1473 | 0.0090 | 0.276 |
| 55 | 7.77 | 0.2606 | 0.8915 | 1.8246 | 0.0500 | 0.169 |
| 56 | 7.88 | 0.2436 | 0.7825 | 1.5879 | 0.1100 | 0.178 |
| 57 | 7.96 | 0.2614 | 0.7931 | 1.5994 | 0.0089 | 0.198 |
| 58 | 8.13 | 0.1350 | 0.4073 | 0.8225 | 0.0020 | 0.389 |
| 59 | 8.23 | 0.2547 | 0.7406 | 1.4852 | 0.0313 | 0.206 |
| 60 | 8.40 | 0.2789 | 0.8233 | 1.6543 | 0.0033 | 0.193 |
| 61 | 8.56 | 0.2719 | 0.7985 | 1.6018 | 0.0871 | 0.180 |
| 62 | 8.70 | 0.1740 | 0.6030 | 1.2498 | 0.0417 | 0.247 |
| 63 | 8.73 | 0.3471 | 1.0143 | 2.0458 | 0.1184 | 0.141 |
| 64 | 8.90 | 0.2230 | 0.7055 | 1.4408 | 0.1215 | 0.192 |
| 65 | 9.02 | 0.3078 | 0.9983 | 2.0633 | 0.1540 | 0.138 |
| 66 | 9.07 | 0.2847 | 0.9175 | 1.8668 | 0.1416 | 0.150 |
| 67 | 9.41 | 0.3385 | 1.0032 | 2.0171 | 0.1931 | 0.133 |
| 68 | 9.52 | 0.2656 | 0.7897 | 1.5873 | 0.0135 | 0.198 |
| 69 | 9.57 | 0.1912 | 0.5279 | 1.0519 | 0.0924 | 0.257 |
| 70 | 9.66 | 0.1350 | 0.3743 | 0.7456 | 0.0317 | 0.392 |
| 71 | 9.76 | 0.1338 | 0.3817 | 0.7635 | 0.0118 | 0.404 |
| 72 | 9.83 | 0.3430 | 0.9397 | 1.8658 | 0.0707 | 0.158 |
| 73 | 9.97 | 0.1178 | 0.3045 | 0.6027 | 0.0113 | 0.504 |
| 74 | 10.07 | 0.1236 | 0.3211 | 0.6336 | 0.0183 | 0.469 |
| 75 | 10.32 | 0.2024 | 0.5483 | 1.0902 | 0.0414 | 0.270 |
| 76 | 10.44 | 0.2632 | 0.7359 | 1.4676 | 0.0372 | 0.206 |
| 77 | 10.59 | 0.1271 | 0.3148 | 0.6182 | 0.0148 | 0.483 |
| 78 | 10.78 | 0.2045 | 0.4870 | 0.9519 | 0.0012 | 0.326 |
| 79 | 10.88 | 0.0957 | 0.2336 | 0.4585 | 0.0028 | 0.673 |
| 80 | 10.97 | 0.0606 | 0.1469 | 0.2888 | 0.0005 | 1.08 |
| 81 | 11.13 | 0.1821 | 0.4367 | 0.8544 | 0.0011 | 0.363 |
| 82 | 11.15 | 0.1684 | 0.4058 | 0.7945 | 0.0089 | 0.384 |
| 83 | 11.23 | 0.0833 | 0.1898 | 0.3677 | 0.0046 | 0.819 |
| 84 | 11.27 | 0.1121 | 0.2651 | 0.5170 | 0.0065 | 0.586 |
| 85 | 11.31 | 0.1545 | 0.3552 | 0.6903 | 0.0067 | 0.440 |
| 86 | 11.34 | 0.1952 | 0.4516 | 0.8769 | 0.0134 | 0.342 |
| 87 | 11.48 | 0.1819 | 0.4099 | 0.7918 | 0.0037 | 0.385 |
| 88 | 11.50 | 0.0700 | 0.1646 | 0.3222 | 0.0067 | 0.929 |
| 89 | 11.52 | 0.1184 | 0.2868 | 0.5645 | 0.0028 | 0.550 |
| 90 | 11.61 | 0.1882 | 0.4295 | 0.8322 | 0.0074 | 0.364 |
| 91 | 11.72 | 0.0677 | 0.1522 | 0.2949 | 0.0019 | 1.03 |
| 92 | 11.76 | 0.1457 | 0.3314 | 0.6419 | 0.0086 | 0.468 |
| 93 | 11.78 | 0.1194 | 0.2643 | 0.5103 | 0.0021 | 0.597 |
| 94 | 11.86 | 0.1412 | 0.3169 | 0.6141 | 0.0051 | 0.494 |
| 95 | 11.88 | 0.1606 | 0.3655 | 0.7083 | 0.0062 | 0.428 |
| 96 | 11.98 | 0.2576 | 0.5783 | 1.1195 | 0.0044 | 0.273 |
| 97 | 12.05 | 0.1681 | 0.3806 | 0.7352 | 0.0065 | 0.411 |
| 98 | 12.14 | 0.3928 | 0.8857 | 1.7121 | 0.0191 | 0.176 |
| 99 | 12.31 | 0.2447 | 0.5354 | 1.0360 | 0.0076 | 0.293 |
| 100 | 12.34 | 0.1718 | 0.3815 | 0.7370 | 0.0051 | 0.412 |
| 101 | 15.57 | 0.2244 | 0.4649 | 0.9071 | 0.0000 | 0.342 |
| 102 | 15.72 | 0.1855 | 0.4006 | 0.7947 | 0.0571 | 0.348 |
| 103 | 17.32 | 0.1856 | 0.3506 | 0.6690 | 0.1421 | 0.323 |
| 104 | 17.92 | 0.2959 | 0.5072 | 0.9371 | the rule fails | none |
| 105 | 21.67 | 0.0936 | 0.2085 | 0.4079 | 0.0000 | 0.763 |
| 106 | 23.03 | 0.1020 | 0.2058 | 0.3946 | 0.0013 | 0.769 |
| 107 | 23.23 | 0.2565 | 0.4405 | 0.8023 | 0.0000 | 0.361 |
| 108 | 24.29 | 0.2530 | 0.4232 | 0.7627 | 0.0226 | 0.357 |
| 109 | 24.81 | 0.4210 | 0.6868 | 1.2213 | 0.0002 | 0.232 |
| 110 | 26.17 | 0.0513 | 0.1222 | 0.2375 | 0.0079 | 1.22 |
| 111 | 26.41 | 0.0659 | 0.1269 | 0.2342 | 0.0847 | 0.752 |
| 112 | 26.55 | 0.0871 | 0.1912 | 0.3673 | 0.0125 | 0.781 |
| 113 | 27.15 | 0.0554 | 0.1260 | 0.2423 | 0.0182 | 1.10 |
| 114 | 27.26 | 0.0522 | 0.1022 | 0.1887 | 0.0486 | 1.06 |
| 115 | 27.53 | 0.0258 | 0.0568 | 0.1083 | 0.0189 | 2.10 |
| 116 | 27.71 | 0.0219 | 0.0488 | 0.0931 | 0.0207 | 2.29 |
| 117 | 27.87 | 0.0203 | 0.0496 | 0.0970 | 0.0329 | 1.93 |
| 118 | 27.98 | 0.0548 | 0.1079 | 0.1987 | 0.0000 | 1.47 |
| 119 | 28.03 | 0.0256 | 0.0646 | 0.1270 | 0.1009 | 0.962 |
| 120 | 28.32 | 0.0168 | 0.0421 | 0.0821 | 0.0240 | 2.41 |
| 121 | 28.47 | 0.0231 | 0.0518 | 0.0978 | 0.0446 | 1.65 |
| 122 | 28.57 | 0.0139 | 0.0313 | 0.0594 | 0.0254 | 2.81 |
| 123 | 28.64 | 0.0281 | 0.0578 | 0.1070 | 0.0070 | 2.45 |
| 124 | 28.93 | 0.0667 | 0.1503 | 0.2832 | 0.0490 | 0.799 |
| 125 | 29.02 | 0.0227 | 0.0527 | 0.1010 | 0.0348 | 1.82 |
| 126 | 29.12 | 0.0298 | 0.0542 | 0.0973 | 0.0075 | 2.58 |
| 127 | 29.16 | 0.0321 | 0.0662 | 0.1224 | 0.0316 | 1.63 |
| 128 | 29.50 | 0.0419 | 0.0780 | 0.1406 | 0.0187 | 1.65 |
| 129 | 29.61 | 0.0215 | 0.0422 | 0.0770 | 0.0443 | 1.84 |
| 130 | 29.79 | 0.0258 | 0.0484 | 0.0873 | 0.0057 | 2.94 |
| 131 | 30.29 | 0.0252 | 0.0490 | 0.0890 | 0.0000 | 3.25 |
| 132 | 30.57 | 0.0256 | 0.0499 | 0.0905 | 0.0320 | 1.94 |

Over the whole mesh at 300 K, with the branches numbered by frequency and the means weighted by heat capacity:

| Branch | Mean THz | Heat capacity (kJ/(m³ K)) | Mean speed (km/s) | Mean width (THz) | Particle conductivity (mW/(m K)) |
| --- | --- | --- | --- | --- | --- |
| 1 | 1.30 | 24.9 | 1.441 | 0.1856 | 45.1 |
| 2 | 1.46 | 24.9 | 1.490 | 0.1551 | 60.3 |
| 3 | 1.68 | 24.9 | 1.026 | 0.1900 | 18.6 |
| 4 | 1.83 | 25.1 | 0.785 | 0.1734 | 8.1 |
| 5 | 1.95 | 25.1 | 0.674 | 0.1656 | 5.6 |
| 6 | 2.07 | 25.1 | 0.623 | 0.1597 | 4.8 |
| 7 | 2.20 | 25.0 | 0.611 | 0.1637 | 8.2 |
| 8 | 2.30 | 25.0 | 0.491 | 0.1639 | 2.5 |
| 9 | 2.42 | 25.0 | 0.532 | 0.1830 | 3.0 |
| 10 | 2.53 | 25.0 | 0.440 | 0.1702 | 1.9 |
| 11 | 2.62 | 24.9 | 0.419 | 0.1620 | 1.9 |
| 12 | 2.72 | 24.9 | 0.448 | 0.1777 | 2.0 |
| 13 | 2.82 | 24.9 | 0.460 | 0.1732 | 2.4 |
| 14 | 2.92 | 24.8 | 0.497 | 0.1763 | 2.4 |
| 15 | 3.02 | 24.8 | 0.420 | 0.1934 | 1.5 |
| 16 | 3.11 | 24.8 | 0.413 | 0.2175 | 1.3 |
| 17 | 3.20 | 24.8 | 0.427 | 0.2300 | 1.4 |
| 18 | 3.27 | 24.7 | 0.405 | 0.2278 | 1.1 |
| 19 | 3.37 | 24.7 | 0.405 | 0.2412 | 1.1 |
| 20 | 3.47 | 24.7 | 0.440 | 0.2340 | 1.4 |
| 21 | 3.56 | 24.6 | 0.476 | 0.2554 | 1.6 |
| 22 | 3.65 | 24.6 | 0.435 | 0.2660 | 1.1 |
| 23 | 3.75 | 24.6 | 0.430 | 0.2747 | 1.2 |
| 24 | 3.85 | 24.5 | 0.451 | 0.2962 | 1.1 |
| 25 | 3.94 | 24.5 | 0.387 | 0.3173 | 0.8 |
| 26 | 4.02 | 24.4 | 0.348 | 0.3023 | 0.6 |
| 27 | 4.10 | 24.4 | 0.362 | 0.3186 | 0.7 |
| 28 | 4.19 | 24.4 | 0.366 | 0.2714 | 0.8 |
| 29 | 4.29 | 24.3 | 0.304 | 0.3002 | 0.5 |
| 30 | 4.38 | 24.3 | 0.364 | 0.2780 | 0.8 |
| 31 | 4.47 | 24.2 | 0.323 | 0.3016 | 0.5 |
| 32 | 4.57 | 24.2 | 0.325 | 0.3232 | 0.6 |
| 33 | 4.67 | 24.2 | 0.335 | 0.3279 | 0.5 |
| 34 | 4.82 | 24.1 | 0.353 | 0.3976 | 0.5 |
| 35 | 4.94 | 24.0 | 0.392 | 0.3512 | 0.7 |
| 36 | 5.10 | 23.9 | 0.384 | 0.3699 | 0.6 |
| 37 | 5.31 | 23.8 | 0.232 | 0.3599 | 0.2 |
| 38 | 5.43 | 23.8 | 0.250 | 0.3374 | 0.3 |
| 39 | 5.81 | 23.6 | 0.464 | 0.6995 | 0.5 |
| 40 | 5.97 | 23.5 | 0.303 | 0.9015 | 0.2 |
| 41 | 6.10 | 23.4 | 0.307 | 0.8535 | 0.2 |
| 42 | 6.21 | 23.3 | 0.332 | 0.8382 | 0.2 |
| 43 | 6.39 | 23.2 | 0.374 | 0.5947 | 0.3 |
| 44 | 6.53 | 23.1 | 0.312 | 0.7011 | 0.2 |
| 45 | 6.68 | 23.0 | 0.373 | 0.5979 | 0.4 |
| 46 | 6.82 | 22.9 | 0.307 | 0.4791 | 0.3 |
| 47 | 6.93 | 22.9 | 0.408 | 0.4553 | 0.6 |
| 48 | 7.04 | 22.8 | 0.325 | 0.4937 | 0.3 |
| 49 | 7.15 | 22.7 | 0.365 | 0.5000 | 0.4 |
| 50 | 7.28 | 22.6 | 0.278 | 0.5675 | 0.2 |
| 51 | 7.37 | 22.6 | 0.335 | 0.6250 | 0.3 |
| 52 | 7.48 | 22.5 | 0.347 | 0.5710 | 0.3 |
| 53 | 7.61 | 22.4 | 0.340 | 0.6268 | 0.3 |
| 54 | 7.74 | 22.3 | 0.217 | 0.8733 | 0.1 |
| 55 | 7.81 | 22.2 | 0.262 | 0.8756 | 0.1 |
| 56 | 7.90 | 22.2 | 0.224 | 0.8237 | 0.1 |
| 57 | 8.02 | 22.1 | 0.390 | 0.6552 | 0.3 |
| 58 | 8.21 | 22.0 | 0.441 | 0.6296 | 0.4 |
| 59 | 8.35 | 21.9 | 0.440 | 0.7235 | 0.4 |
| 60 | 8.47 | 21.8 | 0.298 | 0.7705 | 0.2 |
| 61 | 8.57 | 21.7 | 0.287 | 0.7773 | 0.1 |
| 62 | 8.66 | 21.6 | 0.290 | 0.7877 | 0.2 |
| 63 | 8.74 | 21.6 | 0.273 | 0.8624 | 0.1 |
| 64 | 8.88 | 21.4 | 0.325 | 0.8831 | 0.2 |
| 65 | 9.03 | 21.3 | 0.289 | 1.0266 | 0.1 |
| 66 | 9.23 | 21.2 | 0.330 | 1.0442 | 0.1 |
| 67 | 9.42 | 21.0 | 0.367 | 0.9254 | 0.2 |
| 68 | 9.58 | 20.9 | 0.197 | 0.7584 | 0.1 |
| 69 | 9.68 | 20.8 | 0.271 | 0.6058 | 0.2 |
| 70 | 9.78 | 20.7 | 0.301 | 0.5130 | 0.2 |
| 71 | 9.92 | 20.6 | 0.362 | 0.5540 | 0.3 |
| 72 | 10.02 | 20.5 | 0.415 | 0.6479 | 0.4 |
| 73 | 10.15 | 20.4 | 0.517 | 0.7757 | 0.4 |
| 74 | 10.25 | 20.3 | 0.472 | 0.7268 | 0.5 |
| 75 | 10.42 | 20.2 | 0.349 | 0.5768 | 0.3 |
| 76 | 10.59 | 20.0 | 0.302 | 0.6257 | 0.2 |
| 77 | 10.71 | 19.9 | 0.277 | 0.5652 | 0.2 |
| 78 | 10.84 | 19.8 | 0.264 | 0.4190 | 0.2 |
| 79 | 10.93 | 19.7 | 0.216 | 0.3149 | 0.2 |
| 80 | 11.02 | 19.7 | 0.197 | 0.2838 | 0.2 |
| 81 | 11.09 | 19.6 | 0.200 | 0.3413 | 0.2 |
| 82 | 11.15 | 19.5 | 0.208 | 0.3555 | 0.2 |
| 83 | 11.22 | 19.5 | 0.187 | 0.3343 | 0.1 |
| 84 | 11.28 | 19.4 | 0.181 | 0.3528 | 0.1 |
| 85 | 11.34 | 19.4 | 0.185 | 0.4001 | 0.1 |
| 86 | 11.39 | 19.3 | 0.173 | 0.4100 | 0.1 |
| 87 | 11.44 | 19.3 | 0.233 | 0.3562 | 0.2 |
| 88 | 11.50 | 19.2 | 0.216 | 0.3715 | 0.2 |
| 89 | 11.56 | 19.2 | 0.244 | 0.3760 | 0.2 |
| 90 | 11.62 | 19.1 | 0.202 | 0.3895 | 0.1 |
| 91 | 11.68 | 19.1 | 0.265 | 0.4017 | 0.2 |
| 92 | 11.75 | 19.0 | 0.222 | 0.4158 | 0.2 |
| 93 | 11.82 | 18.9 | 0.239 | 0.4667 | 0.2 |
| 94 | 11.89 | 18.9 | 0.256 | 0.5221 | 0.1 |
| 95 | 11.98 | 18.8 | 0.210 | 0.5641 | 0.1 |
| 96 | 12.04 | 18.7 | 0.212 | 0.6407 | 0.1 |
| 97 | 12.13 | 18.7 | 0.276 | 0.6734 | 0.2 |
| 98 | 12.21 | 18.6 | 0.257 | 0.8065 | 0.1 |
| 99 | 12.35 | 18.5 | 0.258 | 0.6152 | 0.1 |
| 100 | 12.46 | 18.4 | 0.398 | 0.5620 | 0.3 |
| 101 | 15.59 | 15.4 | 0.076 | 0.5730 | 0.0 |
| 102 | 15.74 | 15.3 | 0.093 | 0.5615 | 0.0 |
| 103 | 17.31 | 13.8 | 0.080 | 0.4867 | 0.0 |
| 104 | 17.92 | 13.3 | 0.036 | the rule fails | 0.0 |
| 105 | 21.97 | 9.9 | 1.156 | 0.2662 | 3.1 |
| 106 | 22.75 | 9.3 | 0.733 | 0.2835 | 1.2 |
| 107 | 23.74 | 8.6 | 1.142 | 0.2624 | 3.4 |
| 108 | 24.33 | 8.1 | 1.017 | 0.3985 | 1.9 |
| 109 | 25.06 | 7.7 | 0.694 | 0.3397 | 1.1 |
| 110 | 26.20 | 6.9 | 0.106 | 0.4147 | 0.0 |
| 111 | 26.41 | 6.8 | 0.143 | 0.2183 | 0.0 |
| 112 | 26.64 | 6.7 | 0.349 | 0.2206 | 0.2 |
| 113 | 27.06 | 6.4 | 0.421 | 0.2004 | 0.3 |
| 114 | 27.24 | 6.3 | 0.428 | 0.1518 | 0.7 |
| 115 | 27.50 | 6.2 | 0.372 | 0.0843 | 0.7 |
| 116 | 27.66 | 6.1 | 0.253 | 0.0869 | 0.3 |
| 117 | 27.82 | 6.0 | 0.229 | 0.1028 | 0.2 |
| 118 | 27.93 | 5.9 | 0.228 | 0.1068 | 0.2 |
| 119 | 28.04 | 5.9 | 0.142 | 0.1465 | 0.0 |
| 120 | 28.26 | 5.8 | 0.413 | 0.0665 | 1.0 |
| 121 | 28.46 | 5.6 | 0.246 | 0.0894 | 0.3 |
| 122 | 28.60 | 5.6 | 0.335 | 0.0910 | 0.4 |
| 123 | 28.77 | 5.5 | 0.380 | 0.0858 | 0.7 |
| 124 | 28.92 | 5.4 | 0.326 | 0.1386 | 0.4 |
| 125 | 29.04 | 5.3 | 0.334 | 0.1111 | 0.4 |
| 126 | 29.20 | 5.3 | 0.335 | 0.0965 | 0.5 |
| 127 | 29.32 | 5.2 | 0.520 | 0.1072 | 1.3 |
| 128 | 29.52 | 5.1 | 0.527 | 0.0893 | 1.1 |
| 129 | 29.69 | 5.0 | 0.330 | 0.0938 | 0.4 |
| 130 | 29.94 | 4.9 | 0.363 | 0.0809 | 0.5 |
| 131 | 30.47 | 4.7 | 0.343 | 0.1111 | 0.4 |
| 132 | 30.65 | 4.6 | 0.311 | 0.1164 | 0.2 |

The heat capacity comes to 2.46 MJ/(m³ K), and the last column to 0.223 W/(m K). The mean mode moves at 0.38 km/s and has a width of 0.45 THz, against a mean spacing between branches of 30.76/132 = 0.23 THz. Weighted by the particle conductivity, the median speed is 1.94 km/s, the median lifetime 1.5 ps and the median mean free path 2.7 nm.

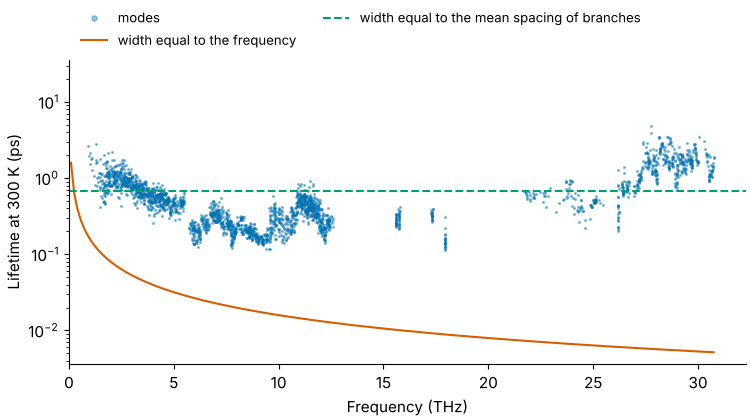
The lifetimes at 300 K of 2,500 modes of S39, picked at random from the mesh's distinct wave vectors. Modes below the dashed line overlap their neighbours, as do some above it where branches crowd. Below the solid line a mode would hardly oscillate, and none of those drawn lies there. The short lifetimes in flat branches from 17.9 THz up are probably artefacts of the rule for isotopes, which fails there.

#### The conductivity

Conductivities are in W/(m K). x, y and z are the Cartesian axes in which the conventional cell's unit vectors are a = (1.000, 0.000, 0.000), b = (−0.145, 0.989, 0.000), c = (−0.005, −0.275, 0.961).

| T (K) | xx | yy | zz | yz | xz | xy | Mean as particles | Mean between branches | Mean in total | Width ÷ frequency, capped at 100%, mean by heat capacity |
| --- | --- | --- | --- | --- | --- | --- | --- | --- | --- | --- |
| 50 | 2.614 | 1.879 | 1.642 | −0.040 | −0.048 | −0.042 | 1.989 | 0.056 | 2.045 | 0.8% |
| 100 | 1.145 | 0.863 | 0.814 | 0.010 | −0.036 | −0.006 | 0.720 | 0.221 | 0.941 | 2.2% |
| 150 | 0.907 | 0.717 | 0.722 | 0.036 | −0.042 | 0.001 | 0.435 | 0.347 | 0.782 | 3.5% |
| 200 | 0.838 | 0.686 | 0.717 | 0.051 | −0.048 | 0.004 | 0.320 | 0.428 | 0.747 | 4.6% |
| 300 | 0.807 | 0.691 | 0.742 | 0.067 | −0.055 | 0.010 | 0.223 | 0.524 | 0.747 | 6.5% |
| 400 | 0.806 | 0.709 | 0.764 | 0.073 | −0.058 | 0.015 | 0.179 | 0.581 | 0.760 | 8.3% |
| 500 | 0.809 | 0.724 | 0.779 | 0.075 | −0.058 | 0.018 | 0.152 | 0.619 | 0.770 | 10.0% |
| 600 | 0.811 | 0.735 | 0.790 | 0.075 | −0.058 | 0.020 | 0.132 | 0.647 | 0.778 | 11.8% |
| 750 | 0.813 | 0.747 | 0.801 | 0.074 | −0.055 | 0.022 | 0.110 | 0.677 | 0.787 | 14.4% |
| 900 | 0.814 | 0.757 | 0.808 | 0.072 | −0.053 | 0.022 | 0.094 | 0.699 | 0.793 | 17.1% |

At 300 K the principal values are 0.635, 0.761 and 0.843, and the terms between branches give 70% of the mean. From 300 to 600 K the mean goes as T to the power 0.06, where particles with a classical heat capacity would give −1. The value at 50 K hangs on few modes, and is the least sure.

With the heat capacity C, the mean conductivity gives the diffusivity κ/C, which sets how fast a change of temperature spreads, and the effusivity √(κC), which sets how much heat a surface takes up.

| T (K) | κ (W/(m K)) | C (MJ/(m³ K)) | Diffusivity (mm²/s) | Effusivity (W √s/(m² K)) |
| --- | --- | --- | --- | --- |
| 100 | 0.941 | 1.16 | 0.813 | 1040 |
| 300 | 0.747 | 2.46 | 0.304 | 1360 |
| 600 | 0.778 | 3.01 | 0.258 | 1530 |

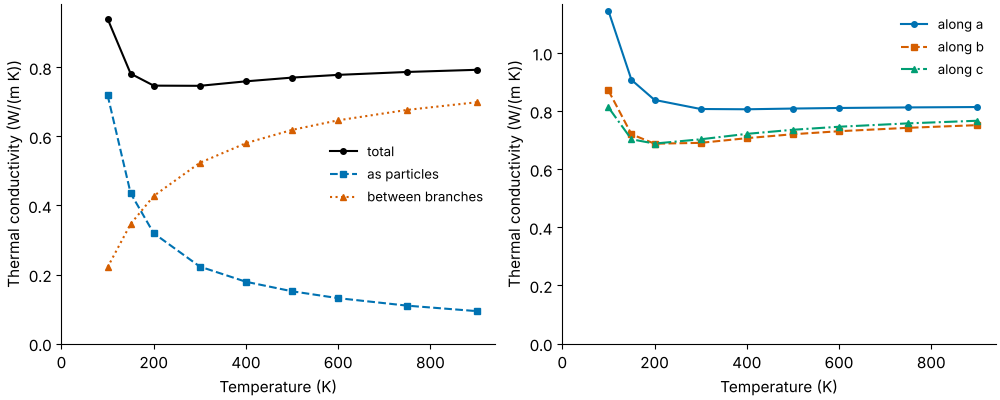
The lattice's thermal conductivity of S39, from the first run (on a mesh, with Lorentzian lines), as the mean over directions with its two parts (left), and in total along the conventional cell's axes (right).

#### Which phonons carry it

| Frequency (THz) | Particle conductivity at 300 K (mW/(m K)) |
| --- | --- |
| 0.00 to 1.54 | 113.2 |
| 1.54 to 3.07 | 55.4 |
| 3.07 to 4.61 | 16.4 |
| 4.61 to 6.15 | 3.8 |
| 6.15 to 7.69 | 4.0 |
| 7.69 to 9.22 | 2.5 |
| 9.22 to 10.76 | 3.0 |
| 10.76 to 12.30 | 3.3 |
| 12.30 to 13.84 | 0.4 |
| 13.84 to 15.37 | 0.0 |
| 15.37 to 16.91 | 0.0 |
| 16.91 to 18.45 | 0.0 |
| 18.45 to 19.99 | 0.0 |
| 19.99 to 21.52 | 0.0 |
| 21.52 to 23.06 | 4.3 |
| 23.06 to 24.60 | 5.1 |
| 24.60 to 26.14 | 1.2 |
| 26.14 to 27.67 | 2.2 |
| 27.67 to 29.21 | 4.2 |
| 29.21 to 30.75 | 4.1 |

| Mean free path up to (nm) | Share of the particle conductivity |
| --- | --- |
| 0.060 | 0.5% |
| 0.12 | 3.1% |
| 0.24 | 8.9% |
| 0.48 | 17.6% |
| 0.96 | 31.2% |
| 1.9 | 43.8% |
| 3.9 | 58.3% |
| 7.7 | 74.3% |
| 15 | 89.3% |

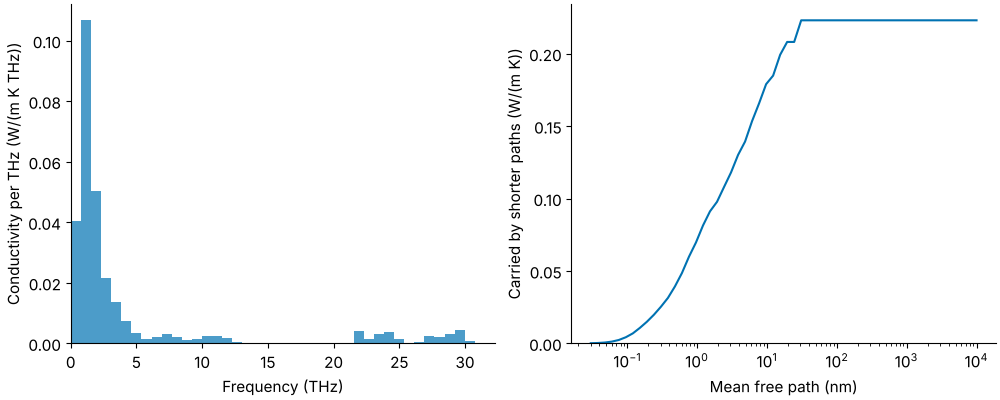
Which phonons of S39 carry the particle part of the conductivity at 300 K, by frequency (left) and accumulated over mean free path (right). Half of it comes from under 1.5 THz, and half from paths shorter than 2.7 nm.

Walls a distance L apart add a rate of about v/L to each mode. This is the mean conductivity with them, taking the terms between branches as unchanged, beside that of an isotopically pure crystal.

| T (K) | Large crystal | L = 10 nm | L = 30 nm | L = 100 nm | L = 1,000 nm | No isotopes |
| --- | --- | --- | --- | --- | --- | --- |
| 100 | 0.941 | 0.539 | 0.678 | 0.810 | 0.922 | 0.943 |
| 300 | 0.747 | 0.686 | 0.716 | 0.735 | 0.745 | 0.753 |
| 600 | 0.778 | 0.758 | 0.769 | 0.775 | 0.778 | 0.784 |

#### Convergence

At 300 K, as means over directions in W/(m K):

| Run | Wave vectors | Range of the constants (Å) | As particles | Between branches | Total |
| --- | --- | --- | --- | --- | --- |
| Main | 90 | 5.01 | 0.223 | 0.524 | 0.747 |
| Coarser mesh | 48 | 5.01 | 0.201 | 0.522 | 0.723 |
| Coarser mesh and shorter range | 48 | 4.11 | 0.198 | 0.522 | 0.720 |

The runs' differences give an error bar on the mean at 300 K. Where the finer mesh gives more, what a mesh misses is taken to go as its spacing.

| Source | Arithmetic | Change (W/(m K)) |
| --- | --- | --- |
| Mesh, carried on to an endless one | (0.747 − 0.723)/(∛(90/48) − 1) | 0.103 |
| Range of the constants | 0.720 − 0.723 | −0.003 |

The root of the sum of their squares is 0.103 W/(m K).

A finite mesh misses the longest sound waves, and relaxation times treat collisions that keep the crystal momentum as if they resisted the flow. Both tend to make the value too low, and leaving out four-phonon scattering and defects makes it too high.

### The polymorph's values

At 300 K the mean is 0.75 ± 0.10 W/(m K). That bar is the mean's alone, and covers the mesh and the range of the third-order constants, but those constants weren't tested against DFT for S39. It doesn't cover the harmonic supercell's size, four-phonon scattering, the shift of frequencies with temperature or defects, which may matter more.

At 300 K S39 conducts 0.807, 0.691 and 0.703 W/(m K) along its conventional axes a, b and c. Half of its particle part comes from mean free paths under 2.7 nm, and grains of 30 nm would bring the mean down to 0.716 W/(m K).

For these phonons DFT's structure of S39 was relaxed afresh in the learned potential, which changed it by 1.8% in volume and up to 0.55 Å in an atom's place. The phonons are those of the result, which can differ from the search's structure too. In S39 44% of the rms force at 600 K isn't harmonic, so its values at that temperature and above are rough. For Li in S39 41% of the rms force isn't harmonic at 100 K, so that element's motion is rough from there. No separate long-range electric term is added to the phonons, so the splitting of longitudinal from transverse optical modes is missing at Γ and rough near it. The values are for a perfect crystal, and assume that the phase survives at each temperature.

The terms between branches here have Lorentzian lines, which overstate the pairs of modes that lie far apart in frequency. A rough test took the modes as damped oscillators instead, with 16 wave vectors, a small supercell and the widths found before. At 300 K it lowers the mean conductivity of S39 by 6%, or 7% in the worst direction. So the values with Lorentzians are probably too high by about that much, which their bars don't cover.

Further known sources of error: the Lorentzian lines, which overstate the terms between branches.

## Inelastic neutron scattering of polymorph S39

The phonons here are calculated in the learned interatomic potential that was used for the structure search.

A neutron that creates a phonon loses that phonon's energy, so the scattering at each momentum transfer Q maps the spectrum. For one mode of angular frequency ω and eigenvector e, the strength is |Σ b·exp(−Q·U·Q/2)·(Q·e)/√m|²·(n + 1)·ħ/(2ω). Σ runs over the primitive cell's N atoms, b is the natural element's coherent scattering length in pymatgen's table, U the atom's mean square displacement, m its mass and n the mode's occupation. The dynamical matrix is taken at Q with the atoms' positions in its phases, so e already holds the phase factor through which the atoms interfere. S(Q, E) is the sum of the strengths in an energy bin, averaged over the directions of Q, and divided by N and by the bin's width. Modes under 0.1 THz are left out.

### Polymorph S39

The phonons are the learned potential's, from a supercell of 3300 atoms. In each of 40 shells of Q, 0.25 1/Å thick, 100 vectors were drawn at random. The table gives S(Q, E) in thousandths of fm² per meV and atom, averaged over ranges of Q in 1/Å. Empty rows are skipped. Below the optical modes the scattering comes from few of the vectors, and is the least sure. Warming fills the low modes, but its thermal factor also weakens every one-phonon line, so the warm spectrum can lie under the cold one at high energies.

| Energy (meV) | 20 K, Q 0 to 2 | 20 K, Q 2 to 4 | 20 K, Q 4 to 6 | 20 K, Q 6 to 8 | 20 K, Q 8 to 10 | 300 K, Q 2 to 10 |
| --- | --- | --- | --- | --- | --- | --- |
| 0.0 to 2.6 | 0.9 | 4.7 | 15.9 | 8.8 | 20.9 | 69.3 |
| 2.6 to 5.2 | 0.7 | 8.5 | 32.5 | 35.6 | 67.6 | 122.6 |
| 5.2 to 7.8 | 2.7 | 32.2 | 91.4 | 145.2 | 214.2 | 260.1 |
| 7.8 to 10.4 | 3.3 | 40.3 | 113.3 | 182.3 | 261.3 | 254.0 |
| 10.4 to 13.0 | 3.7 | 38.8 | 108.9 | 178.3 | 259.1 | 206.6 |
| 13.0 to 15.6 | 3.6 | 35.5 | 97.6 | 157.9 | 235.8 | 159.8 |
| 15.6 to 18.2 | 3.7 | 34.5 | 92.9 | 147.9 | 210.5 | 132.0 |
| 18.2 to 20.8 | 2.8 | 24.9 | 68.0 | 110.3 | 152.6 | 88.1 |
| 20.8 to 23.3 | 1.3 | 12.6 | 32.8 | 53.1 | 75.5 | 41.0 |
| 23.3 to 25.9 | 1.2 | 9.9 | 24.8 | 43.0 | 60.9 | 29.1 |
| 25.9 to 28.5 | 1.4 | 12.1 | 29.7 | 50.4 | 70.8 | 32.6 |
| 28.5 to 31.1 | 1.9 | 13.9 | 36.7 | 62.7 | 85.5 | 37.8 |
| 31.1 to 33.7 | 1.4 | 10.2 | 25.6 | 44.0 | 59.8 | 26.0 |
| 33.7 to 36.3 | 1.6 | 10.2 | 26.2 | 43.1 | 60.1 | 25.1 |
| 36.3 to 38.9 | 0.6 | 4.5 | 11.4 | 18.7 | 25.3 | 10.5 |
| 38.9 to 41.5 | 1.6 | 10.1 | 25.4 | 41.9 | 57.4 | 22.5 |
| 41.5 to 44.1 | 1.2 | 7.1 | 19.2 | 31.7 | 45.4 | 16.6 |
| 44.1 to 46.7 | 2.3 | 14.3 | 36.4 | 64.4 | 92.0 | 31.6 |
| 46.7 to 49.3 | 4.0 | 18.9 | 49.7 | 85.1 | 122.8 | 42.7 |
| 49.3 to 51.9 | 2.4 | 10.8 | 26.5 | 46.5 | 67.5 | 24.1 |
| 51.9 to 54.5 | 0.1 | 0.4 | 1.1 | 1.6 | 2.8 | 0.9 |
| 62.3 to 64.9 | 0.2 | 1.0 | 2.6 | 4.4 | 7.0 | 2.1 |
| 64.9 to 67.5 | 0.2 | 1.0 | 2.6 | 4.3 | 7.4 | 2.1 |
| 70.0 to 72.6 | 0.3 | 1.1 | 2.9 | 5.1 | 8.6 | 2.7 |
| 72.6 to 75.2 | 0.2 | 1.1 | 2.8 | 4.9 | 8.4 | 2.7 |
| 88.2 to 90.8 | 0.1 | 0.5 | 1.3 | 2.7 | 3.8 | 1.4 |
| 90.8 to 93.4 | 0.1 | 0.7 | 1.9 | 3.5 | 5.0 | 1.8 |
| 93.4 to 96.0 | 0.2 | 1.0 | 2.2 | 3.9 | 5.5 | 2.0 |
| 96.0 to 98.6 | 0.1 | 0.8 | 1.9 | 2.7 | 4.5 | 1.4 |
| 98.6 to 101.2 | 0.2 | 1.1 | 2.3 | 5.0 | 6.8 | 2.2 |
| 101.2 to 103.8 | 0.1 | 0.8 | 2.0 | 3.6 | 5.3 | 1.8 |
| 103.8 to 106.4 | 0.1 | 0.4 | 0.8 | 1.6 | 2.4 | 0.8 |
| 106.4 to 109.0 | 0.2 | 1.0 | 2.3 | 4.1 | 6.0 | 2.1 |
| 109.0 to 111.6 | 0.6 | 2.0 | 4.8 | 9.2 | 13.8 | 4.5 |
| 111.6 to 114.1 | 0.4 | 2.4 | 5.5 | 11.0 | 15.0 | 5.1 |
| 114.1 to 116.7 | 0.7 | 3.6 | 8.5 | 16.7 | 23.1 | 7.7 |
| 116.7 to 119.3 | 0.3 | 2.9 | 6.2 | 12.1 | 16.2 | 5.5 |
| 119.3 to 121.9 | 0.4 | 3.6 | 6.8 | 14.5 | 18.0 | 6.1 |
| 121.9 to 124.5 | 0.2 | 2.2 | 4.3 | 8.7 | 11.6 | 3.8 |
| 124.5 to 127.1 | 0.2 | 1.6 | 3.0 | 6.5 | 8.5 | 2.7 |
| 127.1 to 129.7 | 0.0 | 0.0 | 0.1 | 0.1 | 0.1 | 0.1 |

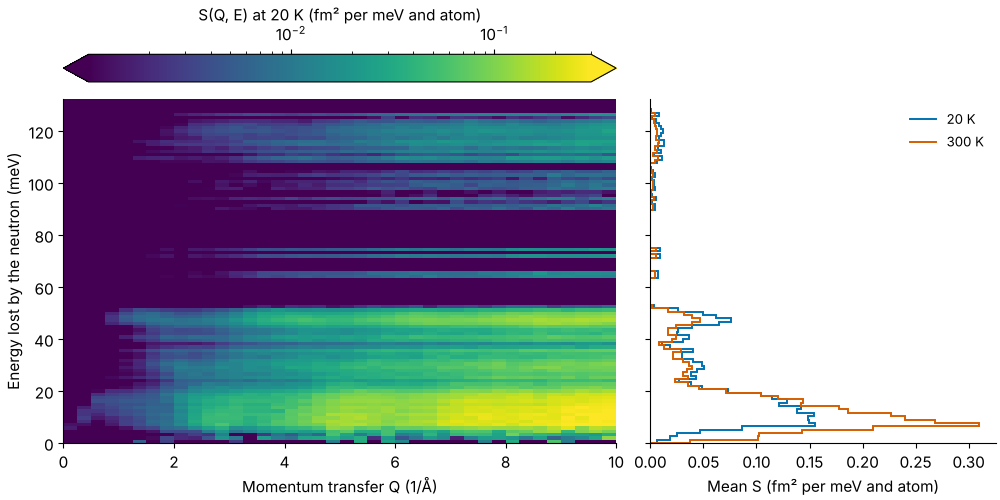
The coherent one-phonon scattering by a powder of S39 at 20 K (left, on a logarithmic scale), and its mean over Q from 2 to 10 1/Å at two temperatures (right). The speckle comes from sampling 100 vectors in each shell of Q.

These are the peaks of the mean spectrum at 20 K. A peak is a bin, 1.30 meV wide, that stands over three combined standard errors above the dip between it and any higher one. The search starts after the first bin that lies wholly above 0.1 THz, and at most the ten highest are listed.

| Energy (meV) | THz | S (fm² per meV and atom) | Standard error of S over ten batches of directions |
| --- | --- | --- | --- |
| 7.1 | 1.73 | 0.1551 | ±0.0016 |
| 16.2 | 3.92 | 0.1285 | ±0.0010 |
| 25.3 | 6.12 | 0.0428 | ±0.0007 |
| 29.2 | 7.06 | 0.0508 | ±0.0010 |
| 35.7 | 8.63 | 0.0402 | ±0.0006 |
| 40.9 | 9.88 | 0.0367 | ±0.0005 |
| 47.3 | 11.45 | 0.0760 | ±0.0006 |
| 109.6 | 26.50 | 0.0113 | ±0.0002 |
| 116.1 | 28.07 | 0.0131 | ±0.0001 |
| 120.0 | 29.01 | 0.0115 | ±0.0002 |

### Limits

As a test, six supercells were drawn from the harmonic phonons' own distribution of displacements, with zero-point motion. This is the rms force that the harmonic constants miss in them, as a share of the whole, at the first of 100, 300 and 600 K where it passes 40%. The test's supercell is smaller than the phonons', and has harmonic constants of its own. A large share need not shift an element's mean frequency much.

| T (K) | All atoms of S39 | Li | O | Na | Cr | Cu |
| --- | --- | --- | --- | --- | --- | --- |
| 100 | 19% | 41% | 19% | 30% | 17% | 38% |
| 600 | 44% | 77% | 47% | 70% | 32% | 67% |

The bars cover the sampling alone. Incoherent scattering, absorption, scattering by several phonons and the modes' widths are left out, as is which Q and E an instrument can reach. For these phonons DFT's structure of S39 was relaxed afresh in the learned potential, which changed it by 1.8% in volume and up to 0.55 Å in an atom's place. The phonons are those of the result, which can differ from the search's structure too. In S39 44% of the rms force at 600 K isn't harmonic, so its values at that temperature and above are rough. For Li in S39 41% of the rms force isn't harmonic at 100 K, so that element's motion is rough from there. No separate long-range electric term is added to the phonons, so the splitting of longitudinal from transverse optical modes is missing at Γ and rough near it.

## Powder patterns and thermal motion of polymorph S39

DFT here is VASP in r²SCAN+rVV10.

The phonons here are calculated in the learned interatomic potential that was used for the structure search.

A powder pattern is how a laboratory would recognise the phase. The lines' places follow from the cell by Bragg's law, λ = 2d sin θ, and their strengths from the structure factor F = Σ f·exp(−2π² g·U·g)·exp(2πi g·r), summed over the atoms. Here g is the reciprocal vector of length 1/d, r an atom's place, U its tensor of mean square displacements, and f its scattering strength. For X-rays f starts at the atomic number and falls with sin θ/λ, and for neutrons it's a fixed length, which doesn't grow with the atomic number. Both come from standard tables for neutral, natural atoms. The wavelength is set to λ = 1.5406 Å (copper Kα₁) throughout.

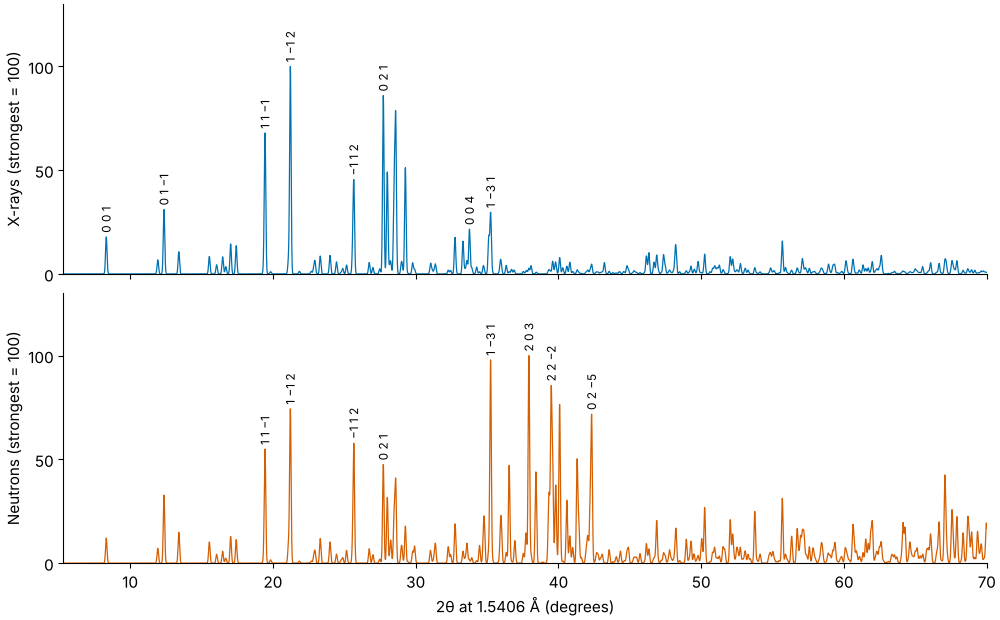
The calculated powder pattern of S39, for X-rays (top) and neutrons (bottom). Lines are given a full width of 0.12°, and some strong peaks are labelled, in the conventional cell of S39, by the reflection that adds the most at their top.

### Polymorph S39

DFT's static cell, in P1, has a = 6.654, b = 7.716 and c = 11.038 Å, with α = 106.7°, β = 90.0° and γ = 98.7°. The thermal strain comes from the learned potential's phonons in twelve strained cells. To first order it is the elastic compliance times Σ E·γ/V, where E is a mode's energy with its zero-point part, γ its Grüneisen tensor and V the volume. At 300 K that gives 0.47%, 1.81% and 0.62% along a, b and c. The cell then has a = 6.686, b = 7.856 and c = 11.108 Å, with α = 107.1°, β = 89.3° and γ = 99.0°, which is 2.7% larger in volume. The fractional coordinates are left as DFT's.

#### Thermal motion

An atom of mass m has U = Σ E·e·e*/(m·ω²), averaged over the mesh's wave vectors and summed over the branches, where E is a mode's energy with its zero-point part and e the atom's part of its eigenvector. These come from the learned potential's harmonic phonons, on a mesh of 8×8×6. A finite mesh misses a little of the longest waves' motion. At 300 K the distinct sites have the following, in Å², with B = 8π²U for the mean.

| Element and Wyckoff letter | x | y | z | Least U | Middle | Greatest | Mean U | B |
| --- | --- | --- | --- | --- | --- | --- | --- | --- |
| Li a | 0.8835 | 0.6640 | 0.0644 | 0.0164 | 0.0183 | 0.0224 | 0.0190 | 1.50 |
| Li a | 0.8862 | 0.1473 | 0.4611 | 0.0169 | 0.0200 | 0.0218 | 0.0196 | 1.55 |
| Li a | 0.1079 | 0.3387 | 0.9301 | 0.0165 | 0.0227 | 0.0310 | 0.0234 | 1.85 |
| Li a | 0.3882 | 0.2200 | 0.1004 | 0.0151 | 0.0220 | 0.0316 | 0.0229 | 1.81 |
| Li a | 0.1247 | 0.8751 | 0.5476 | 0.0183 | 0.0194 | 0.0225 | 0.0201 | 1.58 |
| Li a | 0.3713 | 0.5677 | 0.4034 | 0.0182 | 0.0273 | 0.0341 | 0.0265 | 2.09 |
| O a | 0.0763 | 0.6365 | 0.4168 | 0.0099 | 0.0188 | 0.0204 | 0.0164 | 1.29 |
| O a | 0.4396 | 0.8411 | 0.5337 | 0.0106 | 0.0146 | 0.0216 | 0.0156 | 1.23 |
| O a | 0.9419 | 0.9396 | 0.1726 | 0.0104 | 0.0204 | 0.0259 | 0.0189 | 1.49 |
| O a | 0.5806 | 0.4188 | 0.7545 | 0.0090 | 0.0191 | 0.0422 | 0.0234 | 1.85 |
| O a | 0.6716 | 0.5404 | 0.4304 | 0.0089 | 0.0143 | 0.0178 | 0.0137 | 1.08 |
| O a | 0.8400 | 0.9587 | 0.5593 | 0.0091 | 0.0170 | 0.0239 | 0.0166 | 1.31 |
| O a | 0.2962 | 0.9383 | 0.9403 | 0.0094 | 0.0203 | 0.0227 | 0.0175 | 1.38 |
| O a | 0.1805 | 0.6310 | 0.0665 | 0.0095 | 0.0202 | 0.0338 | 0.0212 | 1.67 |
| O a | 0.8962 | 0.2757 | 0.3155 | 0.0087 | 0.0124 | 0.0202 | 0.0137 | 1.09 |
| O a | 0.5959 | 0.0702 | 0.7656 | 0.0085 | 0.0194 | 0.0257 | 0.0179 | 1.41 |
| O a | 0.0741 | 0.2194 | 0.0842 | 0.0101 | 0.0154 | 0.0197 | 0.0151 | 1.19 |
| O a | 0.4138 | 0.3102 | 0.9434 | 0.0085 | 0.0145 | 0.0159 | 0.0130 | 1.02 |
| O a | 0.8333 | 0.5473 | 0.2127 | 0.0089 | 0.0188 | 0.0282 | 0.0186 | 1.47 |
| O a | 0.6688 | 0.7292 | 0.6817 | 0.0096 | 0.0135 | 0.0232 | 0.0154 | 1.22 |
| O a | 0.5711 | 0.1785 | 0.4721 | 0.0103 | 0.0156 | 0.0207 | 0.0155 | 1.23 |
| O a | 0.9177 | 0.3969 | 0.5878 | 0.0090 | 0.0133 | 0.0210 | 0.0144 | 1.14 |
| O a | 0.4014 | 0.5116 | 0.2125 | 0.0102 | 0.0169 | 0.0291 | 0.0188 | 1.48 |
| O a | 0.0283 | 0.0655 | 0.8266 | 0.0105 | 0.0165 | 0.0309 | 0.0193 | 1.52 |
| O a | 0.1677 | 0.0645 | 0.4503 | 0.0092 | 0.0154 | 0.0241 | 0.0162 | 1.28 |
| O a | 0.3220 | 0.4631 | 0.5593 | 0.0083 | 0.0162 | 0.0210 | 0.0152 | 1.20 |
| O a | 0.8164 | 0.3837 | 0.9344 | 0.0098 | 0.0159 | 0.0227 | 0.0161 | 1.27 |
| O a | 0.6770 | 0.1058 | 0.0874 | 0.0106 | 0.0219 | 0.0243 | 0.0190 | 1.50 |
| O a | 0.4142 | 0.8752 | 0.2750 | 0.0095 | 0.0216 | 0.0281 | 0.0198 | 1.56 |
| O a | 0.1372 | 0.7469 | 0.6960 | 0.0089 | 0.0129 | 0.0226 | 0.0148 | 1.17 |
| O a | 0.5793 | 0.6902 | 0.0593 | 0.0094 | 0.0171 | 0.0194 | 0.0153 | 1.21 |
| O a | 0.9154 | 0.7775 | 0.9116 | 0.0093 | 0.0158 | 0.0255 | 0.0168 | 1.33 |
| O a | 0.3515 | 0.2142 | 0.2851 | 0.0098 | 0.0244 | 0.0407 | 0.0249 | 1.97 |
| O a | 0.1758 | 0.4546 | 0.7820 | 0.0113 | 0.0202 | 0.0334 | 0.0216 | 1.71 |
| Na a | 0.5934 | 0.8342 | 0.9020 | 0.0121 | 0.0173 | 0.0487 | 0.0260 | 2.06 |
| Cr a | 0.8699 | 0.5084 | 0.3436 | 0.0075 | 0.0094 | 0.0098 | 0.0089 | 0.70 |
| Cr a | 0.6384 | 0.9002 | 0.6295 | 0.0081 | 0.0083 | 0.0097 | 0.0087 | 0.69 |
| Cr a | 0.8965 | 0.1301 | 0.1580 | 0.0080 | 0.0093 | 0.0120 | 0.0098 | 0.77 |
| Cr a | 0.6051 | 0.3026 | 0.8526 | 0.0074 | 0.0090 | 0.0100 | 0.0088 | 0.70 |
| Cr a | 0.3737 | 0.0863 | 0.3734 | 0.0076 | 0.0104 | 0.0118 | 0.0099 | 0.78 |
| Cr a | 0.1379 | 0.5076 | 0.6561 | 0.0072 | 0.0100 | 0.0109 | 0.0093 | 0.74 |
| Cr a | 0.3909 | 0.6739 | 0.1491 | 0.0086 | 0.0095 | 0.0102 | 0.0094 | 0.74 |
| Cr a | 0.0936 | 0.8859 | 0.8498 | 0.0074 | 0.0096 | 0.0120 | 0.0097 | 0.76 |
| Cu a | 0.6256 | 0.4492 | 0.5853 | 0.0104 | 0.0124 | 0.0154 | 0.0127 | 1.01 |

| T (K) | Mean U of Li | Mean U of O | Mean U of Na | Mean U of Cr | Mean U of Cu |
| --- | --- | --- | --- | --- | --- |
| 0 | 0.0094 | 0.0047 | 0.0057 | 0.0019 | 0.0025 |
| 100 | 0.0113 | 0.0073 | 0.0101 | 0.0036 | 0.0048 |
| 200 | 0.0161 | 0.0121 | 0.0178 | 0.0064 | 0.0087 |
| 300 | 0.0219 | 0.0173 | 0.0260 | 0.0093 | 0.0127 |
| 400 | 0.0281 | 0.0226 | 0.0344 | 0.0123 | 0.0169 |
| 600 | 0.0410 | 0.0335 | 0.0512 | 0.0183 | 0.0252 |
| 900 | 0.0608 | 0.0499 | 0.0766 | 0.0273 | 0.0377 |

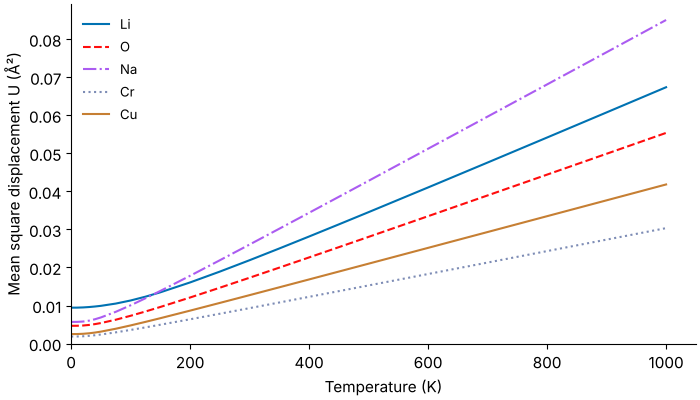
The harmonic mean square displacement along one direction in S39, averaged over directions and over each element's atoms. What remains at 0 K is zero-point motion.

#### The strongest X-ray line, worked through

For 1 −1 2, d = 4.1836 Å, so 2θ = 21.22° and sin θ/λ = 0.1195 per Å. Each element's sum is over its atoms in the calculated cell of 44, and holds their phases and thermal factors.

| Element | f (electrons) | Sum, real part | Imaginary part |
| --- | --- | --- | --- |
| Li | 2.07 | −3.721 | 0.164 |
| O | 6.96 | 4.383 | 0.844 |
| Na | 9.45 | −0.908 | −0.380 |
| Cr | 21.10 | 7.481 | 0.228 |
| Cu | 26.44 | −0.564 | 0.809 |

Adding f times each sum gives |F| = 159.8 electrons. The line's strength is |F|² times the number of equivalent reflections, 2, times the Lorentz and polarisation factor (1 + cos²2θ)/(sin²θ·cos θ) = 56.1. Neutrons have the same form without the factor 1 + cos²2θ.

#### Lines

From 2θ = 3.1° to 70°, 352 distinct reflections reach 1% of the strongest for X-rays or for neutrons. These are the 150 strongest. Reflections that overlap are listed apart.

| h k l | d (Å) | 2θ (°) | Equivalents | X-ray F (electrons) | X-ray strength (strongest = 100) | Neutron F (fm) | Neutron strength (strongest = 100) |
| --- | --- | --- | --- | --- | --- | --- | --- |
| 0 0 1 | 10.6100 | 8.33 | 2 | 26.1 | 17.9 | 8.5 | 12.6 |
| 0 1 0 | 7.4105 | 11.93 | 2 | 23.1 | 6.8 | 9.3 | 7.4 |
| 0 1 −1 | 7.1493 | 12.37 | 2 | 51.3 | 31.1 | 20.8 | 34.2 |
| 1 0 0 | 6.5983 | 13.41 | 2 | 32.7 | 10.7 | 15.2 | 15.5 |
| 1 0 −1 | 5.6956 | 15.55 | 2 | 33.7 | 8.5 | 14.5 | 10.7 |
| 1 0 1 | 5.5151 | 16.06 | 2 | 25.3 | 4.5 | 9.7 | 4.5 |
| 1 −1 0 | 5.3754 | 16.48 | 2 | 31.0 | 6.3 | 8.7 | 3.4 |
| 1 −1 1 | 5.1996 | 17.04 | 2 | 48.5 | 14.5 | 17.8 | 13.4 |
| 0 1 −2 | 5.0842 | 17.43 | 2 | 48.1 | 13.6 | 17.1 | 11.8 |
| 1 1 0 | 4.5764 | 19.38 | 2 | 33.0 | 5.2 | 11.1 | 4.0 |
| 1 1 −1 | 4.5606 | 19.45 | 2 | 118.5 | 65.9 | 41.4 | 55.6 |
| 1 0 −2 | 4.2089 | 21.09 | 2 | 40.2 | 6.4 | 18.1 | 9.1 |
| 1 −1 2 | 4.1836 | 21.22 | 2 | 159.8 | 100.0 | 53.1 | 77.3 |
| 0 2 −1 | 3.8730 | 22.94 | 2 | 41.8 | 5.8 | 15.6 | 5.7 |
| 0 1 2 | 3.8125 | 23.31 | 2 | 51.8 | 8.7 | 23.2 | 12.4 |
| 0 2 0 | 3.7053 | 24.00 | 2 | 54.5 | 9.0 | 22.2 | 10.6 |
| 0 1 −3 | 3.6376 | 24.45 | 2 | 44.7 | 5.8 | 14.8 | 4.6 |
| 0 0 3 | 3.5367 | 25.16 | 2 | 39.6 | 4.3 | 18.0 | 6.4 |
| 1 −2 0 | 3.4780 | 25.59 | 2 | 63.9 | 10.8 | 20.9 | 8.3 |
| −1 1 2 | 3.4680 | 25.67 | 2 | 125.7 | 41.6 | 55.0 | 57.5 |
| 1 −2 2 | 3.3308 | 26.74 | 2 | 47.8 | 5.5 | 20.3 | 7.3 |
| 0 2 1 | 3.2145 | 27.73 | 2 | 195.7 | 85.6 | 54.4 | 48.6 |
| 2 0 −1 | 3.1829 | 28.01 | 2 | 150.1 | 49.2 | 45.4 | 33.1 |
| 1 1 2 | 3.1562 | 28.25 | 2 | 41.9 | 3.8 | 21.2 | 7.1 |
| 1 1 −3 | 3.1305 | 28.49 | 2 | 142.5 | 42.8 | 38.2 | 22.7 |
| 2 0 1 | 3.1188 | 28.60 | 2 | 187.9 | 73.9 | 51.0 | 40.2 |
| −1 2 1 | 3.0776 | 28.99 | 2 | 43.6 | 3.9 | 20.1 | 6.1 |
| 1 0 3 | 3.0716 | 29.05 | 2 | 40.2 | 3.3 | 17.1 | 4.4 |
| 0 2 −3 | 3.0483 | 29.27 | 2 | 160.7 | 51.4 | 35.5 | 18.7 |
| −2 1 1 | 2.9974 | 29.78 | 2 | 52.9 | 5.4 | 20.1 | 5.8 |
| 1 2 −2 | 2.9838 | 29.92 | 2 | 34.1 | 2.2 | 24.4 | 8.5 |
| 2 1 0 | 2.8487 | 31.38 | 2 | 40.9 | 2.9 | 23.1 | 7.0 |
| 0 1 −4 | 2.7711 | 32.28 | 2 | 33.8 | 1.8 | 25.9 | 8.3 |
| 2 0 2 | 2.7576 | 32.44 | 2 | 32.5 | 1.7 | 19.0 | 4.4 |
| 1 2 1 | 2.7327 | 32.75 | 2 | 88.9 | 12.4 | 25.5 | 7.8 |
| −1 1 3 | 2.7311 | 32.76 | 2 | 55.2 | 4.8 | 31.8 | 12.1 |
| 2 −2 0 | 2.6877 | 33.31 | 2 | 97.7 | 14.4 | 18.6 | 4.0 |
| 1 2 −3 | 2.6664 | 33.58 | 2 | 65.3 | 6.3 | 29.4 | 9.9 |
| 0 0 4 | 2.6525 | 33.76 | 2 | 120.1 | 21.1 | 9.2 | 1.0 |
| 2 −2 2 | 2.5998 | 34.47 | 2 | 27.8 | 1.1 | 28.5 | 8.9 |
| 0 3 −1 | 2.5804 | 34.74 | 2 | 50.4 | 3.5 | 29.8 | 9.6 |
| 1 −1 4 | 2.5758 | 34.80 | 2 | 28.3 | 1.1 | 41.6 | 18.6 |
| 1 1 3 | 2.5536 | 35.11 | 2 | 113.2 | 17.2 | 23.7 | 5.9 |
| 0 3 −2 | 2.5462 | 35.22 | 2 | 42.1 | 2.4 | 24.5 | 6.3 |
| 1 −3 1 | 2.5444 | 35.25 | 2 | 132.4 | 23.3 | 95.7 | 96.0 |
| 0 2 −4 | 2.5421 | 35.28 | 2 | 58.9 | 4.6 | 7.4 | 0.6 |
| 2 −1 3 | 2.4964 | 35.94 | 2 | 54.8 | 3.8 | 38.0 | 14.6 |
| 1 0 −4 | 2.4922 | 36.01 | 2 | 40.1 | 2.0 | 35.1 | 12.4 |
| 0 3 0 | 2.4702 | 36.34 | 2 | 57.6 | 4.1 | 23.4 | 5.4 |
| 2 0 −3 | 2.4568 | 36.54 | 2 | 29.9 | 1.1 | 70.8 | 49.2 |
| 1 0 4 | 2.4311 | 36.95 | 2 | 14.8 | 0.3 | 33.8 | 10.9 |
| 2 1 −3 | 2.3943 | 37.53 | 2 | 32.1 | 1.2 | 22.9 | 4.9 |
| 0 3 −3 | 2.3831 | 37.72 | 2 | 30.2 | 1.0 | 39.6 | 14.5 |
| 2 1 2 | 2.3708 | 37.92 | 2 | 22.5 | 0.6 | 21.9 | 4.4 |
| 2 0 3 | 2.3704 | 37.93 | 2 | 43.2 | 2.1 | 104.5 | 100.0 |
| 1 −3 3 | 2.3414 | 38.42 | 2 | 17.2 | 0.3 | 70.3 | 44.2 |
| 0 1 4 | 2.2914 | 39.29 | 2 | 30.7 | 1.0 | 33.0 | 9.3 |
| 2 2 0 | 2.2882 | 39.34 | 2 | 35.6 | 1.3 | 58.1 | 28.9 |
| 2 2 −2 | 2.2803 | 39.49 | 2 | 3.3 | 0.0 | 98.6 | 82.8 |
| −2 1 3 | 2.2743 | 39.59 | 2 | 76.9 | 6.1 | 74.7 | 47.3 |
| 0 3 1 | 2.2625 | 39.81 | 2 | 65.3 | 4.3 | 67.1 | 37.8 |
| −1 3 1 | 2.2497 | 40.05 | 2 | 31.2 | 1.0 | 45.1 | 16.9 |
| 0 2 3 | 2.2476 | 40.09 | 2 | 84.6 | 7.2 | 89.6 | 66.6 |
| 0 1 −5 | 2.2214 | 40.58 | 2 | 37.6 | 1.4 | 40.2 | 13.1 |
| −1 1 4 | 2.2209 | 40.59 | 2 | 49.5 | 2.4 | 48.1 | 18.8 |
| 2 −3 1 | 2.2103 | 40.79 | 2 | 65.1 | 4.1 | 39.6 | 12.6 |
| 1 3 0 | 2.2002 | 40.99 | 2 | 15.6 | 0.2 | 24.5 | 4.8 |
| 3 −1 1 | 2.1840 | 41.30 | 2 | 45.7 | 2.0 | 80.8 | 51.3 |
| 2 −3 2 | 2.1780 | 41.42 | 2 | 28.6 | 0.8 | 49.1 | 18.8 |
| 2 −3 0 | 2.1500 | 41.99 | 2 | 16.7 | 0.3 | 25.8 | 5.1 |
| 2 2 1 | 2.1468 | 42.06 | 2 | 37.5 | 1.3 | 28.5 | 6.2 |
| 2 −1 4 | 2.1459 | 42.07 | 2 | 24.3 | 0.5 | 26.9 | 5.5 |
| −3 1 1 | 2.1391 | 42.21 | 2 | 31.0 | 0.9 | 56.4 | 24.1 |
| 0 2 −5 | 2.1338 | 42.32 | 2 | 59.8 | 3.2 | 97.2 | 71.1 |
| 1 −3 4 | 2.1174 | 42.67 | 2 | 31.9 | 0.9 | 25.4 | 4.8 |
| 2 −2 4 | 2.0918 | 43.22 | 2 | 80.3 | 5.5 | 5.0 | 0.2 |
| 2 1 3 | 2.0766 | 43.55 | 2 | 27.4 | 0.6 | 29.5 | 6.2 |
| 3 1 0 | 2.0218 | 44.79 | 2 | 68.8 | 3.7 | 27.9 | 5.3 |
| 1 3 −4 | 1.9832 | 45.71 | 2 | 29.9 | 0.7 | 27.0 | 4.8 |
| 3 1 −2 | 1.9651 | 46.16 | 2 | 109.0 | 8.7 | 38.9 | 9.8 |
| 2 2 2 | 1.9584 | 46.32 | 2 | 103.4 | 7.7 | 27.4 | 4.8 |
| 2 2 −4 | 1.9437 | 46.70 | 2 | 86.0 | 5.3 | 14.1 | 1.3 |
| 0 4 −2 | 1.9365 | 46.88 | 2 | 112.7 | 9.0 | 58.1 | 21.2 |
| 3 −1 3 | 1.9181 | 47.36 | 2 | 114.4 | 9.0 | 28.3 | 5.0 |
| 2 −3 4 | 1.9023 | 47.77 | 2 | 51.2 | 1.8 | 32.5 | 6.4 |
| 1 −3 5 | 1.8850 | 48.24 | 2 | 92.5 | 5.7 | 39.4 | 9.3 |
| 1 3 2 | 1.8591 | 48.95 | 2 | 40.3 | 1.0 | 40.6 | 9.7 |
| −2 3 2 | 1.8476 | 49.28 | 2 | 76.3 | 3.7 | 41.0 | 9.7 |
| −3 1 3 | 1.8303 | 49.78 | 2 | 97.8 | 5.9 | 25.1 | 3.6 |
| 3 1 2 | 1.8216 | 50.03 | 2 | 3.8 | 0.0 | 42.2 | 10.0 |
| 2 0 −5 | 1.8146 | 50.24 | 2 | 124.1 | 9.3 | 70.5 | 27.9 |
| 1 −2 6 | 1.7726 | 51.52 | 2 | 29.7 | 0.5 | 30.2 | 4.9 |
| 0 0 6 | 1.7683 | 51.65 | 2 | 14.4 | 0.1 | 34.0 | 6.2 |
| 2 0 5 | 1.7563 | 52.03 | 2 | 121.9 | 8.3 | 64.1 | 21.8 |
| −1 4 1 | 1.7514 | 52.19 | 2 | 91.4 | 4.6 | 41.4 | 9.0 |
| 2 −4 3 | 1.7503 | 52.22 | 2 | 72.8 | 2.9 | 34.7 | 6.3 |
| 3 −1 4 | 1.7420 | 52.49 | 2 | 54.1 | 1.6 | 35.2 | 6.5 |
| 1 2 −6 | 1.7349 | 52.72 | 2 | 56.8 | 1.7 | 31.6 | 5.2 |
| 2 3 −4 | 1.7181 | 53.28 | 2 | 58.2 | 1.8 | 29.3 | 4.4 |
| 3 1 −4 | 1.7041 | 53.75 | 2 | 75.7 | 3.0 | 71.6 | 25.7 |
| 4 −1 0 | 1.6680 | 55.01 | 2 | 35.8 | 0.6 | 33.8 | 5.5 |
| 4 0 0 | 1.6496 | 55.67 | 2 | 167.4 | 13.4 | 76.9 | 28.1 |
| −2 4 1 | 1.6493 | 55.68 | 2 | 73.5 | 2.6 | 31.3 | 4.6 |
| 0 2 5 | 1.6436 | 55.90 | 2 | 81.5 | 3.1 | 30.8 | 4.5 |
| 3 −3 4 | 1.6318 | 56.34 | 2 | 55.5 | 1.4 | 50.9 | 12.1 |
| 2 3 2 | 1.6223 | 56.70 | 2 | 47.9 | 1.1 | 38.2 | 6.7 |
| 2 −2 6 | 1.6218 | 56.71 | 2 | 31.1 | 0.4 | 31.5 | 4.6 |
| 0 1 6 | 1.6155 | 56.96 | 2 | 29.4 | 0.4 | 53.1 | 12.9 |
| 1 3 −6 | 1.6123 | 57.08 | 2 | 124.8 | 7.0 | 55.7 | 14.2 |
| −3 3 2 | 1.6095 | 57.19 | 2 | 36.8 | 0.6 | 53.8 | 13.1 |
| 3 2 2 | 1.5997 | 57.57 | 2 | 78.0 | 2.7 | 42.8 | 8.3 |
| 2 3 −5 | 1.5929 | 57.84 | 2 | 20.8 | 0.2 | 35.4 | 5.6 |
| 4 0 2 | 1.5594 | 59.20 | 2 | 65.5 | 1.8 | 36.3 | 5.7 |
| −2 4 2 | 1.5388 | 60.08 | 2 | 50.8 | 1.0 | 36.8 | 5.7 |
| 1 1 −7 | 1.5373 | 60.14 | 2 | 117.8 | 5.6 | 25.8 | 2.8 |
| 3 1 4 | 1.5264 | 60.61 | 2 | 124.5 | 6.1 | 62.4 | 16.2 |
| −3 2 4 | 1.5247 | 60.69 | 2 | 41.1 | 0.7 | 38.8 | 6.3 |
| 1 4 2 | 1.5103 | 61.33 | 2 | 106.5 | 4.4 | 36.0 | 5.3 |
| −2 3 4 | 1.5065 | 61.50 | 2 | 61.7 | 1.5 | 38.3 | 6.0 |
| 1 −5 4 | 1.5058 | 61.54 | 2 | 46.4 | 0.8 | 39.3 | 6.3 |
| 1 3 4 | 1.5022 | 61.70 | 2 | 74.2 | 2.1 | 43.1 | 7.5 |
| 1 −5 0 | 1.4985 | 61.87 | 2 | 49.1 | 0.9 | 55.2 | 12.3 |
| 0 5 −4 | 1.4960 | 61.98 | 2 | 124.2 | 5.8 | 70.1 | 19.7 |
| 3 −4 4 | 1.4854 | 62.47 | 2 | 73.8 | 2.0 | 40.5 | 6.5 |
| 0 5 0 | 1.4821 | 62.63 | 2 | 96.2 | 3.4 | 34.7 | 4.8 |
| 1 5 −3 | 1.4509 | 64.13 | 2 | 61.9 | 1.3 | 71.7 | 19.7 |
| 2 4 1 | 1.4482 | 64.27 | 2 | 7.3 | 0.0 | 65.0 | 16.1 |
| 1 5 −1 | 1.4415 | 64.61 | 2 | 32.0 | 0.4 | 40.5 | 6.2 |
| 3 −2 6 | 1.4314 | 65.11 | 2 | 60.0 | 1.2 | 39.2 | 5.7 |
| 2 4 −5 | 1.4184 | 65.79 | 2 | 8.1 | 0.0 | 40.4 | 6.0 |
| 2 2 5 | 1.4162 | 65.90 | 2 | 35.6 | 0.4 | 36.9 | 5.0 |
| 3 1 −6 | 1.4131 | 66.07 | 2 | 121.4 | 4.8 | 50.7 | 9.4 |
| −3 4 2 | 1.4019 | 66.66 | 2 | 123.7 | 4.9 | 71.3 | 18.5 |
| 3 −3 6 | 1.3945 | 67.06 | 2 | 129.1 | 5.3 | 105.0 | 39.6 |
| 4 2 −3 | 1.3930 | 67.15 | 2 | 113.5 | 4.1 | 40.3 | 5.8 |
| 4 2 1 | 1.3855 | 67.56 | 2 | 131.1 | 5.4 | 79.6 | 22.6 |
| −3 2 5 | 1.3839 | 67.64 | 2 | 94.0 | 2.7 | 52.5 | 9.8 |
| 2 −5 5 | 1.3794 | 67.89 | 2 | 103.6 | 3.3 | 51.3 | 9.3 |
| −2 5 1 | 1.3790 | 67.92 | 2 | 67.8 | 1.4 | 54.8 | 10.6 |
| −3 3 4 | 1.3715 | 68.34 | 2 | 75.5 | 1.7 | 65.9 | 15.2 |
| 2 3 4 | 1.3661 | 68.65 | 2 | 63.1 | 1.2 | 60.5 | 12.8 |
| −2 2 6 | 1.3656 | 68.68 | 2 | 66.8 | 1.3 | 49.9 | 8.7 |
| 4 −4 2 | 1.3643 | 68.75 | 2 | 14.9 | 0.1 | 49.7 | 8.6 |
| 3 −5 1 | 1.3637 | 68.78 | 2 | 47.8 | 0.7 | 39.5 | 5.4 |
| 3 −5 3 | 1.3613 | 68.93 | 2 | 49.6 | 0.7 | 50.2 | 8.7 |
| 1 5 −5 | 1.3611 | 68.94 | 2 | 65.1 | 1.3 | 43.7 | 6.6 |
| 1 −5 6 | 1.3540 | 69.35 | 2 | 7.4 | 0.0 | 64.7 | 14.4 |
| 0 5 −6 | 1.3494 | 69.62 | 2 | 67.2 | 1.3 | 48.7 | 8.1 |
| 4 −4 0 | 1.3439 | 69.95 | 2 | 8.7 | 0.0 | 42.0 | 6.0 |
| −1 5 2 | 1.3434 | 69.98 | 2 | 42.8 | 0.5 | 62.9 | 13.5 |

### Limits

As a test, six supercells were drawn from the harmonic phonons' own distribution of displacements, with zero-point motion. This is the rms force that the harmonic constants miss in them, as a share of the whole, at the first of 100, 300 and 600 K where it passes 40%. The test's supercell is smaller than the phonons', and has harmonic constants of its own. A large share need not shift an element's mean frequency much.

| T (K) | All atoms of S39 | Li | O | Na | Cr | Cu |
| --- | --- | --- | --- | --- | --- | --- |
| 100 | 19% | 41% | 19% | 30% | 17% | 38% |
| 600 | 44% | 77% | 47% | 70% | 32% | 67% |

Texture, absorption, anomalous scattering and diffuse scattering are left out. The peaks' angles have no error bar, since the learned potential's relaxed structure is too far from DFT's for their lines to be compared. For these phonons DFT's structure of S39 was relaxed afresh in the learned potential, which changed it by 1.8% in volume and up to 0.55 Å in an atom's place. Only the thermal motion and expansion come from the result, which can differ from the search's structure too. In S39 44% of the rms force at 600 K isn't harmonic, so its values at that temperature and above are rough. For Li in S39 41% of the rms force isn't harmonic at 100 K, so that element's motion is rough from there. No separate long-range electric term is added to the phonons, so the splitting of longitudinal from transverse optical modes is missing at Γ and rough near it.

## Local structure and the atoms' vibrations of polymorph S39

The phonons here are calculated in the learned interatomic potential that was used for the structure search.

Total scattering and X-ray absorption fine structure see distances between atoms, blurred by vibration. Neighbours tend to move together, so the blur is less than their separate motions would give. For two atoms joined by the unit vector d, the mean square relative displacement is σ² = d·U₁·d + d·U₂·d − 2⟨(d·u₁)(d·u₂)⟩, where U is an atom's own mean square displacement and the last term is summed over all the phonons with their phases.

### Polymorph S39

The phonons are the learned potential's, from a supercell of 3300 atoms and a mesh of 8×8×6 wave vectors. Distances are those of its static structure, with no thermal expansion.

#### Near contacts

Each row is a set of contacts that symmetry makes equal, in the first shell of its two elements. Two elements are listed if their shortest distance is within 1.25 times the larger of their nearest-neighbour distances. A shell ends at the widest gap in their distances that begins within 1.35 times the shortest. σ² is in Å². The last column is the share of the two atoms' separate motion at 300 K that their moving together removes.

| Pair | Length (Å) | In the primitive cell | σ² at 20 K | σ² at 100 K | σ² at 200 K | σ² at 300 K | σ² at 450 K | σ² at 600 K | Correlation |
| --- | --- | --- | --- | --- | --- | --- | --- | --- | --- |
| Li–O | 1.992 | 1 | 0.0094 | 0.0097 | 0.0114 | 0.0142 | 0.0192 | 0.0246 | 59% |
| Li–O | 1.996 | 1 | 0.0093 | 0.0095 | 0.0111 | 0.0138 | 0.0185 | 0.0237 | 55% |
| Li–O | 2.020 | 1 | 0.0089 | 0.0095 | 0.0117 | 0.0149 | 0.0202 | 0.0260 | 46% |
| Li–O | 2.059 | 1 | 0.0098 | 0.0104 | 0.0130 | 0.0167 | 0.0230 | 0.0296 | 39% |
| Li–O | 2.059 | 1 | 0.0100 | 0.0108 | 0.0136 | 0.0176 | 0.0242 | 0.0313 | 37% |
| Li–O | 2.060 | 1 | 0.0104 | 0.0110 | 0.0137 | 0.0176 | 0.0243 | 0.0313 | 40% |
| Li–O | 2.065 | 1 | 0.0120 | 0.0130 | 0.0171 | 0.0226 | 0.0318 | 0.0414 | 48% |
| Li–O | 2.067 | 1 | 0.0109 | 0.0116 | 0.0147 | 0.0191 | 0.0265 | 0.0343 | 38% |
| Li–O | 2.070 | 1 | 0.0106 | 0.0115 | 0.0145 | 0.0188 | 0.0260 | 0.0336 | 44% |
| Li–O | 2.072 | 1 | 0.0125 | 0.0135 | 0.0177 | 0.0235 | 0.0331 | 0.0431 | 49% |
| Li–O | 2.074 | 1 | 0.0114 | 0.0121 | 0.0154 | 0.0201 | 0.0280 | 0.0363 | 42% |
| Li–O | 2.075 | 1 | 0.0100 | 0.0108 | 0.0135 | 0.0174 | 0.0239 | 0.0308 | 37% |
| Li–O | 2.080 | 1 | 0.0128 | 0.0139 | 0.0187 | 0.0250 | 0.0353 | 0.0460 | 47% |
| Li–O | 2.081 | 1 | 0.0109 | 0.0116 | 0.0147 | 0.0191 | 0.0265 | 0.0343 | 39% |
| Li–O | 2.084 | 1 | 0.0106 | 0.0113 | 0.0144 | 0.0186 | 0.0258 | 0.0333 | 39% |
| Li–O | 2.086 | 1 | 0.0105 | 0.0113 | 0.0144 | 0.0186 | 0.0258 | 0.0334 | 36% |
| Li–O | 2.087 | 1 | 0.0104 | 0.0112 | 0.0143 | 0.0185 | 0.0256 | 0.0331 | 34% |
| Li–O | 2.096 | 1 | 0.0118 | 0.0127 | 0.0167 | 0.0220 | 0.0309 | 0.0401 | 34% |
| Li–O | 2.099 | 1 | 0.0119 | 0.0130 | 0.0175 | 0.0233 | 0.0329 | 0.0428 | 37% |
| Li–O | 2.100 | 1 | 0.0112 | 0.0123 | 0.0160 | 0.0210 | 0.0293 | 0.0381 | 37% |
| Li–O | 2.101 | 1 | 0.0108 | 0.0119 | 0.0155 | 0.0204 | 0.0284 | 0.0369 | 38% |
| Li–O | 2.106 | 1 | 0.0117 | 0.0129 | 0.0170 | 0.0224 | 0.0315 | 0.0409 | 33% |
| Li–O | 2.107 | 1 | 0.0123 | 0.0133 | 0.0175 | 0.0233 | 0.0327 | 0.0426 | 37% |
| Li–O | 2.109 | 1 | 0.0118 | 0.0129 | 0.0171 | 0.0226 | 0.0318 | 0.0414 | 35% |
| Li–O | 2.144 | 1 | 0.0157 | 0.0191 | 0.0284 | 0.0394 | 0.0569 | 0.0749 | 28% |
| Li–O | 2.149 | 1 | 0.0127 | 0.0144 | 0.0199 | 0.0269 | 0.0381 | 0.0498 | 28% |
| Li–O | 2.156 | 1 | 0.0129 | 0.0150 | 0.0212 | 0.0288 | 0.0411 | 0.0538 | 20% |
| Li–O | 2.157 | 1 | 0.0134 | 0.0149 | 0.0205 | 0.0277 | 0.0394 | 0.0514 | 23% |
| Li–O | 2.165 | 1 | 0.0131 | 0.0148 | 0.0206 | 0.0278 | 0.0395 | 0.0516 | 19% |
| Li–O | 2.172 | 1 | 0.0129 | 0.0150 | 0.0212 | 0.0288 | 0.0410 | 0.0537 | 18% |
| Li–O | 2.272 | 1 | 0.0174 | 0.0234 | 0.0368 | 0.0521 | 0.0759 | 0.1002 | −3% |
| Li–O | 2.320 | 1 | 0.0189 | 0.0257 | 0.0413 | 0.0587 | 0.0858 | 0.1133 | −10% |
| Li–O | 2.359 | 1 | 0.0210 | 0.0320 | 0.0537 | 0.0774 | 0.1138 | 0.1507 | −23% |
| Li–O | 2.359 | 1 | 0.0179 | 0.0251 | 0.0401 | 0.0569 | 0.0831 | 0.1098 | −11% |
| Na–O | 2.232 | 1 | 0.0051 | 0.0055 | 0.0071 | 0.0092 | 0.0127 | 0.0164 | 64% |
| Na–O | 2.254 | 1 | 0.0053 | 0.0057 | 0.0072 | 0.0094 | 0.0129 | 0.0167 | 65% |
| Na–O | 2.339 | 1 | 0.0064 | 0.0073 | 0.0102 | 0.0138 | 0.0196 | 0.0255 | 58% |
| Na–O | 2.466 | 1 | 0.0087 | 0.0120 | 0.0192 | 0.0272 | 0.0397 | 0.0524 | 40% |
| Na–O | 2.483 | 1 | 0.0110 | 0.0159 | 0.0265 | 0.0382 | 0.0561 | 0.0743 | 40% |
| Na–O | 2.567 | 1 | 0.0098 | 0.0136 | 0.0220 | 0.0313 | 0.0458 | 0.0605 | 22% |
| Cr–O | 1.594 | 1 | 0.0014 | 0.0014 | 0.0014 | 0.0014 | 0.0015 | 0.0017 | 92% |
| Cr–O | 1.595 | 1 | 0.0014 | 0.0014 | 0.0014 | 0.0014 | 0.0015 | 0.0017 | 93% |
| Cr–O | 1.604 | 1 | 0.0014 | 0.0014 | 0.0014 | 0.0015 | 0.0016 | 0.0018 | 93% |
| Cr–O | 1.605 | 1 | 0.0014 | 0.0014 | 0.0014 | 0.0015 | 0.0016 | 0.0018 | 94% |
| Cr–O | 1.608 | 1 | 0.0014 | 0.0014 | 0.0014 | 0.0015 | 0.0016 | 0.0018 | 93% |
| Cr–O | 1.614 | 1 | 0.0015 | 0.0015 | 0.0015 | 0.0015 | 0.0017 | 0.0019 | 92% |
| Cr–O | 1.614 | 1 | 0.0015 | 0.0015 | 0.0015 | 0.0015 | 0.0017 | 0.0019 | 93% |
| Cr–O | 1.616 | 1 | 0.0014 | 0.0015 | 0.0015 | 0.0015 | 0.0017 | 0.0019 | 92% |
| Cr–O | 1.617 | 1 | 0.0015 | 0.0015 | 0.0015 | 0.0015 | 0.0017 | 0.0019 | 92% |
| Cr–O | 1.621 | 1 | 0.0015 | 0.0015 | 0.0015 | 0.0016 | 0.0018 | 0.0020 | 91% |
| Cr–O | 1.622 | 1 | 0.0015 | 0.0015 | 0.0015 | 0.0015 | 0.0017 | 0.0019 | 93% |
| Cr–O | 1.622 | 1 | 0.0015 | 0.0015 | 0.0015 | 0.0015 | 0.0016 | 0.0018 | 92% |
| Cr–O | 1.625 | 1 | 0.0015 | 0.0015 | 0.0015 | 0.0016 | 0.0017 | 0.0019 | 92% |
| Cr–O | 1.625 | 1 | 0.0015 | 0.0015 | 0.0015 | 0.0015 | 0.0017 | 0.0019 | 92% |
| Cr–O | 1.625 | 1 | 0.0015 | 0.0015 | 0.0015 | 0.0015 | 0.0016 | 0.0018 | 93% |
| Cr–O | 1.626 | 1 | 0.0015 | 0.0015 | 0.0015 | 0.0015 | 0.0017 | 0.0019 | 92% |
| Cr–O | 1.627 | 1 | 0.0015 | 0.0015 | 0.0015 | 0.0015 | 0.0017 | 0.0019 | 90% |
| Cr–O | 1.633 | 1 | 0.0015 | 0.0015 | 0.0015 | 0.0016 | 0.0017 | 0.0019 | 91% |
| Cr–O | 1.635 | 1 | 0.0015 | 0.0015 | 0.0015 | 0.0016 | 0.0017 | 0.0020 | 91% |
| Cr–O | 1.636 | 1 | 0.0015 | 0.0015 | 0.0015 | 0.0016 | 0.0017 | 0.0019 | 92% |
| Cr–O | 1.639 | 1 | 0.0016 | 0.0016 | 0.0016 | 0.0017 | 0.0019 | 0.0021 | 91% |
| Cr–O | 1.641 | 1 | 0.0016 | 0.0016 | 0.0016 | 0.0017 | 0.0018 | 0.0021 | 92% |
| Cr–O | 1.645 | 1 | 0.0016 | 0.0016 | 0.0016 | 0.0017 | 0.0018 | 0.0021 | 90% |
| Cr–O | 1.650 | 1 | 0.0016 | 0.0016 | 0.0017 | 0.0017 | 0.0020 | 0.0022 | 90% |
| Cr–O | 1.760 | 1 | 0.0020 | 0.0020 | 0.0021 | 0.0023 | 0.0027 | 0.0032 | 87% |
| Cr–O | 1.778 | 1 | 0.0020 | 0.0020 | 0.0021 | 0.0022 | 0.0027 | 0.0032 | 89% |
| Cr–O | 1.782 | 1 | 0.0020 | 0.0020 | 0.0021 | 0.0023 | 0.0027 | 0.0032 | 89% |
| Cr–O | 1.782 | 1 | 0.0020 | 0.0020 | 0.0021 | 0.0023 | 0.0028 | 0.0033 | 91% |
| Cr–O | 1.784 | 1 | 0.0020 | 0.0021 | 0.0022 | 0.0024 | 0.0029 | 0.0035 | 88% |
| Cr–O | 1.790 | 1 | 0.0020 | 0.0020 | 0.0021 | 0.0023 | 0.0027 | 0.0032 | 87% |
| Cr–O | 1.793 | 1 | 0.0021 | 0.0021 | 0.0022 | 0.0024 | 0.0028 | 0.0034 | 89% |
| Cr–O | 1.801 | 1 | 0.0021 | 0.0021 | 0.0022 | 0.0023 | 0.0028 | 0.0033 | 86% |
| Cu–O | 2.023 | 1 | 0.0038 | 0.0045 | 0.0064 | 0.0087 | 0.0123 | 0.0160 | 61% |
| Cu–O | 2.069 | 1 | 0.0047 | 0.0058 | 0.0086 | 0.0119 | 0.0170 | 0.0223 | 45% |
| Cu–O | 2.074 | 1 | 0.0042 | 0.0049 | 0.0068 | 0.0092 | 0.0130 | 0.0169 | 57% |
| Cu–O | 2.093 | 1 | 0.0051 | 0.0061 | 0.0089 | 0.0122 | 0.0175 | 0.0229 | 51% |
| Cu–O | 2.116 | 1 | 0.0054 | 0.0070 | 0.0107 | 0.0149 | 0.0216 | 0.0284 | 48% |
| Cu–O | 2.127 | 1 | 0.0052 | 0.0068 | 0.0105 | 0.0147 | 0.0212 | 0.0279 | 44% |

Where a shell is narrow, a measurement sees its thermal σ² and the static variance of its lengths added together. By kind, and split at any gap of over 0.2 Å, these are:

| Pair | Contacts in the primitive cell | Mean length (Å) | Static variance (Å²) | Thermal σ² at 20 K (Å²) | At 300 K | Range of lengths (Å) | Range of σ² at 300 K |
| --- | --- | --- | --- | --- | --- | --- | --- |
| Li–O | 34 | 2.118 | 0.0077 | 0.0123 | 0.0263 | 1.992 to 2.359 | 0.0138 to 0.0774 |
| Na–O | 6 | 2.390 | 0.0153 | 0.0077 | 0.0215 | 2.232 to 2.567 | 0.0092 to 0.0382 |
| Cr–O | 32 | 1.663 | 0.0051 | 0.0016 | 0.0017 | 1.594 to 1.801 | 0.0014 to 0.0024 |
| Cu–O | 6 | 2.084 | 0.0012 | 0.0047 | 0.0119 | 2.023 to 2.127 | 0.0087 to 0.0149 |

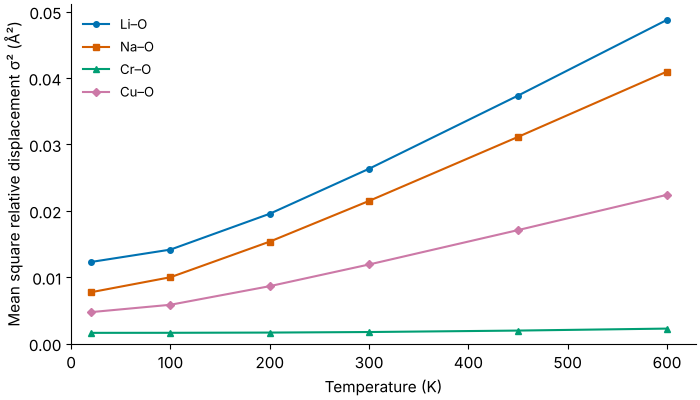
The mean σ² of each kind of near contact in S39. A stiff bond has a small value that rises slowly.

#### Pair distribution

Every pair within 13.5 Å adds a Gaussian of variance σ² at its distance. With ρᵢⱼ(r) the pairs of two elements per Å and per atom, each counted from both of its atoms, ρ the atoms per Å³ and w an element's weight, G(r) = Σ wᵢ·wⱼ·ρᵢⱼ(r)/(⟨w⟩²·r) − 4πr·ρ. Here ρ = 1/12.404. For X-rays w is taken as the atomic number, and for neutrons it is the natural element's scattering length in pymatgen's table. That length is negative for Li, whose pairs with the other elements give negative peaks. At 300 K, in 1/Å²:

| r (Å) | X-rays | neutrons |
| --- | --- | --- |
| 1.20 | −1.22 | −1.22 |
| 1.30 | −1.32 | −1.32 |
| 1.40 | −1.42 | −1.42 |
| 1.50 | −1.37 | −1.42 |
| 1.60 | 7.76 | 4.68 |
| 1.70 | 0.81 | −0.07 |
| 1.80 | 0.84 | −0.25 |
| 1.90 | −1.30 | −2.03 |
| 2.00 | −0.92 | −2.06 |
| 2.10 | −0.80 | −2.02 |
| 2.20 | −1.30 | −2.16 |
| 2.30 | −1.84 | −2.26 |
| 2.40 | −2.17 | −2.31 |
| 2.50 | −2.17 | −1.74 |
| 2.60 | −1.15 | 1.89 |
| 2.70 | −0.31 | 4.83 |
| 2.80 | −0.60 | 3.95 |
| 2.90 | −0.90 | 2.68 |
| 3.00 | −0.87 | 1.58 |
| 3.10 | −0.19 | 0.77 |
| 3.20 | 0.25 | −0.09 |
| 3.30 | 0.71 | −0.74 |
| 3.40 | 1.16 | −1.04 |
| 3.50 | 0.99 | −1.17 |
| 3.60 | 0.47 | −1.24 |
| 3.70 | 0.09 | −1.22 |
| 3.80 | 0.22 | −1.00 |
| 3.90 | 0.30 | −0.71 |
| 4.00 | 0.28 | −0.38 |
| 4.10 | 0.64 | −0.06 |
| 4.20 | 1.27 | 0.10 |
| 4.30 | 1.70 | 0.13 |
| 4.40 | 1.62 | 0.06 |
| 4.50 | 0.98 | −0.27 |
| 4.60 | 0.29 | −0.45 |
| 4.70 | −0.37 | −0.43 |
| 4.80 | −0.87 | −0.35 |
| 4.90 | −1.37 | −0.29 |
| 5.00 | −1.67 | −0.11 |
| 5.10 | −1.40 | 0.52 |
| 5.20 | −0.77 | 1.57 |
| 5.30 | −0.11 | 2.54 |
| 5.40 | 0.30 | 2.71 |
| 5.50 | 0.33 | 1.89 |
| 5.60 | 0.18 | 0.76 |
| 5.70 | −0.06 | −0.11 |
| 5.80 | −0.42 | −0.73 |
| 5.90 | −0.47 | −1.18 |
| 6.00 | −0.11 | −1.45 |
| 6.10 | −0.02 | −1.63 |
| 6.20 | −0.39 | −1.71 |
| 6.30 | −0.51 | −1.59 |
| 6.40 | −0.16 | −1.21 |
| 6.50 | 0.42 | −0.61 |
| 6.60 | 1.11 | 0.10 |
| 6.70 | 1.39 | 0.54 |
| 6.80 | 0.85 | 0.46 |
| 6.90 | 0.19 | 0.24 |
| 7.00 | −0.18 | 0.12 |
| 7.10 | −0.34 | 0.08 |
| 7.20 | −0.20 | 0.16 |
| 7.30 | 0.09 | 0.43 |
| 7.40 | 0.29 | 0.81 |
| 7.50 | 0.44 | 1.18 |
| 7.60 | 0.54 | 1.32 |
| 7.70 | 0.42 | 1.10 |
| 7.80 | 0.18 | 0.70 |
| 7.90 | 0.17 | 0.39 |
| 8.00 | 0.35 | 0.24 |

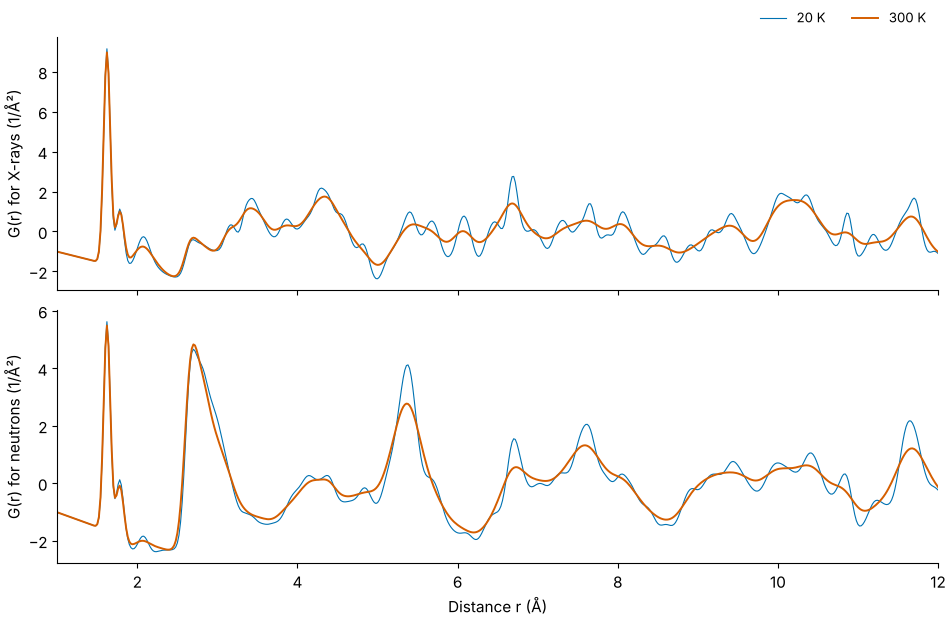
The reduced pair distribution function of S39 at 20 and 300 K, weighted for X-rays and for neutrons. The peaks' widths come from harmonic vibration alone, with no instrument's blur.

#### Kinetic energies and isotopes

An atom's kinetic energy K is half of its share of every mode's energy, and its mean force constant is its mass times its mean square angular frequency. K exceeds the classical 3kT/2 by an amount that, when hot, goes as the force constant over the mass, so among one element's sites the stiffest draws the heavy isotopes most. Modes too soft to count elsewhere are given their classical energy here. For a nominal isotope one unit heavier than the element's mean mass m, whether or not it has one, ln β = (K/kT − 3/2)/(m + 1), to first order in the mass. For the first site below at 300 K that is (45.450/25.852 − 1.5)/(6.94 + 1) = 32.50×10⁻³. Between two phases at equilibrium the difference of their 1000 ln β is the vibrational part of the fractionation, per thousand. In the heaviest elements the nucleus's size matters more.

| Element | Atoms | Nearest neighbour (Å) | K at 20 K (meV) | K at 300 K | K at 600 K | Force constant (N/m) | 1000 ln β at 300 K | At 600 K |
| --- | --- | --- | --- | --- | --- | --- | --- | --- |
| Li | 1 | 2.059 | 27.694 | 45.450 | 81.005 | 38 | 32.50 | 8.40 |
| Li | 1 | 1.996 | 27.814 | 45.518 | 81.038 | 39 | 32.83 | 8.48 |
| Li | 1 | 2.060 | 25.776 | 44.674 | 80.598 | 34 | 28.72 | 7.41 |
| Li | 1 | 2.020 | 26.401 | 45.020 | 80.787 | 36 | 30.41 | 7.87 |
| Li | 1 | 1.992 | 27.996 | 45.604 | 81.084 | 39 | 33.26 | 8.59 |
| Li | 1 | 2.072 | 24.087 | 44.010 | 80.253 | 30 | 25.49 | 6.57 |
| O | 1 | 1.636 | 39.196 | 55.249 | 87.059 | 256 | 37.48 | 10.81 |
| O | 1 | 1.625 | 39.713 | 55.571 | 87.275 | 263 | 38.21 | 11.06 |
| O | 1 | 1.605 | 39.366 | 55.976 | 87.633 | 274 | 39.13 | 11.47 |
| O | 1 | 1.614 | 38.333 | 55.274 | 87.145 | 260 | 37.54 | 10.91 |
| O | 1 | 1.645 | 39.332 | 54.751 | 86.662 | 244 | 36.35 | 10.36 |
| O | 1 | 1.633 | 38.566 | 55.015 | 86.944 | 254 | 36.95 | 10.68 |
| O | 1 | 1.616 | 39.898 | 56.127 | 87.687 | 275 | 39.48 | 11.53 |
| O | 1 | 1.617 | 38.309 | 55.477 | 87.323 | 265 | 38.00 | 11.11 |
| O | 1 | 1.782 | 42.576 | 56.022 | 87.126 | 253 | 39.24 | 10.89 |
| O | 1 | 1.760 | 40.514 | 55.317 | 86.853 | 247 | 37.63 | 10.58 |
| O | 1 | 1.626 | 40.187 | 55.808 | 87.405 | 266 | 38.75 | 11.21 |
| O | 1 | 1.627 | 40.332 | 55.707 | 87.335 | 264 | 38.52 | 11.13 |
| O | 1 | 1.594 | 39.518 | 56.363 | 87.942 | 284 | 40.01 | 11.82 |
| O | 1 | 1.621 | 39.886 | 55.465 | 87.160 | 259 | 37.97 | 10.93 |
| O | 1 | 1.641 | 38.829 | 54.593 | 86.592 | 243 | 35.99 | 10.28 |
| O | 1 | 1.650 | 38.674 | 54.103 | 86.211 | 231 | 34.87 | 9.85 |
| O | 1 | 1.614 | 39.848 | 56.020 | 87.612 | 273 | 39.24 | 11.44 |
| O | 1 | 1.608 | 39.921 | 56.196 | 87.745 | 277 | 39.64 | 11.59 |
| O | 1 | 1.635 | 38.743 | 55.000 | 86.916 | 253 | 36.91 | 10.65 |
| O | 1 | 1.639 | 38.613 | 54.479 | 86.540 | 241 | 35.73 | 10.22 |
| O | 1 | 1.625 | 38.832 | 55.215 | 87.091 | 258 | 37.40 | 10.85 |
| O | 1 | 1.622 | 38.448 | 55.254 | 87.148 | 260 | 37.49 | 10.91 |
| O | 1 | 1.782 | 40.475 | 55.336 | 86.861 | 248 | 37.68 | 10.59 |
| O | 1 | 1.790 | 42.172 | 55.821 | 87.022 | 250 | 38.78 | 10.77 |
| O | 1 | 1.622 | 40.015 | 55.916 | 87.508 | 269 | 39.00 | 11.32 |
| O | 1 | 1.625 | 40.607 | 56.202 | 87.655 | 273 | 39.65 | 11.49 |
| O | 1 | 1.595 | 39.083 | 56.383 | 87.974 | 285 | 40.06 | 11.85 |
| O | 1 | 1.604 | 38.016 | 55.410 | 87.313 | 266 | 37.85 | 11.10 |
| Na | 1 | 2.232 | 16.372 | 41.636 | 79.019 | 54 | 4.61 | 1.18 |
| Cr | 1 | 1.594 | 39.000 | 56.248 | 87.761 | 900 | 12.75 | 3.72 |
| Cr | 1 | 1.621 | 39.317 | 56.343 | 87.791 | 901 | 12.82 | 3.74 |
| Cr | 1 | 1.605 | 38.873 | 56.429 | 87.905 | 914 | 12.88 | 3.78 |
| Cr | 1 | 1.614 | 39.396 | 56.357 | 87.809 | 904 | 12.83 | 3.74 |
| Cr | 1 | 1.595 | 38.968 | 56.229 | 87.745 | 899 | 12.74 | 3.72 |
| Cr | 1 | 1.604 | 38.435 | 55.693 | 87.374 | 863 | 12.35 | 3.58 |
| Cr | 1 | 1.614 | 39.270 | 56.533 | 87.959 | 919 | 12.96 | 3.80 |
| Cr | 1 | 1.608 | 39.214 | 56.613 | 88.025 | 926 | 13.02 | 3.82 |
| Cu | 1 | 2.023 | 11.932 | 40.224 | 78.290 | 74 | 0.87 | 0.22 |

### Limits

As a test, six supercells were drawn from the harmonic phonons' own distribution of displacements, with zero-point motion. This is the rms force that the harmonic constants miss in them, as a share of the whole, at the first of 100, 300 and 600 K where it passes 40%. The test's supercell is smaller than the phonons', and has harmonic constants of its own. A large share need not shift an element's mean frequency much.

| T (K) | All atoms of S39 | Li | O | Na | Cr | Cu |
| --- | --- | --- | --- | --- | --- | --- |
| 100 | 19% | 41% | 19% | 30% | 17% | 38% |
| 600 | 44% | 77% | 47% | 70% | 32% | 67% |

The motion is harmonic, so the peaks are symmetric. These values have no error bar of their own. For these phonons DFT's structure of S39 was relaxed afresh in the learned potential, which changed it by 1.8% in volume and up to 0.55 Å in an atom's place. The phonons are those of the result, which can differ from the search's structure too. In S39 44% of the rms force at 600 K isn't harmonic, so its values at that temperature and above are rough. For Li in S39 41% of the rms force isn't harmonic at 100 K, so that element's motion is rough from there. No separate long-range electric term is added to the phonons, so the splitting of longitudinal from transverse optical modes is missing at Γ and rough near it.

## Optical properties of NaLi6Cr8CuO28 in polymorph S39

It is one ordered structure, in space group P1.

#### Set-up

The cell has 44 atoms, and these vectors in Å, which fix the axes x, y and z and all fractional coordinates: a₁ = (6.6541, -0.0290, 0.0066); a₂ = (-1.1372, 7.6317, -0.0408); a₃ = (-0.0267, -3.1613, 10.5756). The ground state is that of r²SCAN+rVV10 in VASP, at 600 eV on a 3×3×2 mesh, with 316 valence electrons.

```
       N       E                     dE             d eps       ncg     rms          rms(c)
DAV:   1    -0.548892765794E+03   -0.54889E+03   -0.17004E+02  5992   0.183E+02    0.843E+01
DAV:   2    -0.634484880101E+03   -0.85592E+02   -0.33261E+02  7392   0.299E+02    0.384E+02
DAV:   3    -0.599878664777E+03    0.34606E+02   -0.19757E+02  7424   0.712E+01    0.316E+02
DAV:   4    -0.464864007322E+03    0.13501E+03   -0.15480E+02  7408   0.800E+01    0.807E+01
DAV:   5    -0.426841030680E+03    0.38023E+02   -0.84214E+01  7280   0.961E+01    0.416E+01
DAV:   6    -0.423990527033E+03    0.28505E+01   -0.13366E+01  7456   0.513E+01    0.379E+01
DAV:   7    -0.422909068817E+03    0.10815E+01   -0.16992E+00  7792   0.114E+01    0.334E+01
DAV:   8    -0.422125230473E+03    0.78384E+00   -0.35333E-01  7632   0.611E+00    0.279E+01
DAV:   9    -0.420709448958E+03    0.14158E+01   -0.37887E-01  7408   0.762E+00    0.204E+01
DAV:  10    -0.417500163595E+03    0.32093E+01   -0.27898E+00  6136   0.253E+01    0.915E+00
DAV:  11    -0.417674480113E+03   -0.17432E+00   -0.16626E+00  7464   0.656E+00    0.848E+00
DAV:  12    -0.416855647703E+03    0.81883E+00   -0.69282E-01  6672   0.136E+01    0.557E+00
DAV:  13    -0.416769602764E+03    0.86045E-01   -0.65825E-01  7704   0.483E+00    0.422E+00
DAV:  14    -0.416812706251E+03   -0.43103E-01   -0.10086E-01  6624   0.310E+00    0.355E+00
DAV:  15    -0.416833188211E+03   -0.20482E-01   -0.49639E-01  7120   0.755E+00    0.542E+00
DAV:  16    -0.416795003438E+03    0.38185E-01   -0.11174E-01  7560   0.214E+00    0.480E+00
DAV:  17    -0.416747177402E+03    0.47826E-01   -0.10279E-01  7440   0.339E+00    0.223E+00
DAV:  18    -0.416743144182E+03    0.40332E-02   -0.54765E-02  7616   0.177E+00    0.718E-01
DAV:  19    -0.416753452202E+03   -0.10308E-01   -0.45338E-02  6752   0.195E+00    0.155E+00
DAV:  20    -0.416746335458E+03    0.71167E-02   -0.82873E-03  6832   0.764E-01    0.882E-01
DAV:  21    -0.416743579381E+03    0.27561E-02   -0.45385E-03  7576   0.820E-01    0.429E-01
DAV:  22    -0.416742334405E+03    0.12450E-02   -0.30326E-03  7240   0.638E-01    0.144E-01
DAV:  23    -0.416742588438E+03   -0.25403E-03   -0.12561E-03  7288   0.291E-01    0.158E-01
DAV:  24    -0.416742599944E+03   -0.11506E-04   -0.24570E-04  5936   0.160E-01    0.156E-01
DAV:  25    -0.416742636097E+03   -0.36153E-04   -0.39626E-05  3848   0.866E-02    0.182E-01
DAV:  26    -0.416742450199E+03    0.18590E-03   -0.11659E-04  3592   0.149E-01    0.183E-01
DAV:  27    -0.416742523022E+03   -0.72824E-04   -0.60558E-05  3352   0.125E-01    0.177E-01
DAV:  28    -0.416742405639E+03    0.11738E-03   -0.41122E-04  6056   0.159E-01    0.619E-02
DAV:  29    -0.416742409657E+03   -0.40187E-05   -0.47812E-05  2760   0.550E-02
   1 F= -.41674241E+03 E0= -.41674241E+03  d E =-.527320E-48
```

Its density was then held while many empty bands were found on other meshes. ε₂ is the sum of the squared dipoles of all the vertical transitions at each energy, integrated by tetrahedra, and ε₁ follows from it by the Kramers–Kronig relation. This treats electrons and holes as independent, so it has no excitons, no local fields and no transitions that need a phonon. These are the optical run's main settings.

```
ENCUT = 600
NBANDS = 317
ISMEAR = -5
SIGMA = 0.03
METAGGA = R2SCAN
LUSE_VDW = True
BPARAM = 11.95
CPARAM = 0.0093
ICHARG = 11
LOPTICS = True
OMEGAMAX = 120
NEDOS = 12001
CSHIFT = 1e-06
```

#### Convergence

On the 3×2×2 mesh VASP's real part begins with the static tensor:

```
  frequency dependent      REAL DIELECTRIC FUNCTION (independent particle, no local field effects) density-density
     E(ev)        X           Y           Z          XY          YZ          ZX
    0.000000    6.676086    6.464247    6.511245    0.344897   -0.292813    0.054458
```

On the 4×3×2 mesh VASP's real part begins with the static tensor:

```
  frequency dependent      REAL DIELECTRIC FUNCTION (independent particle, no local field effects) density-density
     E(ev)        X           Y           Z          XY          YZ          ZX
    0.000000    6.682915    6.377596    6.528425    0.360993   -0.304091    0.050116
```

| Mesh | Distinct points | Bands | Complete to (eV) | Least direct gap (eV) | ε₁(0) along x | Along y | Along z | Mean |
| --- | --- | --- | --- | --- | --- | --- | --- | --- |
| 3×2×2 | 8 | 320 | 23.98 | 1.034 | 6.676 | 6.464 | 6.511 | 6.551 |
| 4×3×2 | 14 | 320 | 23.85 | 1.042 | 6.683 | 6.378 | 6.528 | 6.530 |

A run is complete up to its top band's lowest level, measured from the valence top. VASP rounds the number of bands up to suit its processors, so two meshes can have unlike numbers. The finer mesh is the one used from here on. As a check, the static limit was also summed directly from the dipoles at the mesh's points, as ε = 1 + (8π e²/V) Σ w r²/ΔE, where r² is the squared dipole as a mean over x, y and z, with e² = 14.400 eV Å, V = 535.87 Å³ and w each point's weight with its spins. That gives 6.515, against 6.530 from VASP. Up to 21 eV, where both runs are complete, this sum is 6.407 on the coarser mesh and 6.376 on the finer. The table shows how this sum and the oscillator strengths build up with the transitions' energy.

| Up to (eV) | ε₁(0) so far | Electrons' worth of strength |
| --- | --- | --- |
| 2 | 2.399 | 0.99 |
| 3 | 2.735 | 1.79 |
| 4 | 3.676 | 6.30 |
| 5 | 4.307 | 11.16 |
| 6 | 4.797 | 16.96 |
| 7 | 5.223 | 23.92 |
| 8 | 5.561 | 31.23 |
| 9 | 5.793 | 37.73 |
| 10 | 5.887 | 41.00 |
| 12 | 5.970 | 44.89 |
| 14 | 6.068 | 51.36 |
| 16 | 6.164 | 59.71 |
| 18 | 6.256 | 70.13 |
| 20 | 6.338 | 81.61 |
| 22 | 6.403 | 92.67 |
| 24 | 6.446 | 101.35 |
| 26 | 6.472 | 107.68 |
| 28 | 6.485 | 111.19 |
| 30 | 6.489 | 112.60 |
| all | 6.515 | 135.66 |

A complete set of bands would give about the cell's 316 electrons, so 180 are missing, all in transitions above 23.85 eV. One electron's strength at the energy ΔE adds (4π e² ħ²/mV)/ΔE² = 2.57 eV²/ΔE² to the static permittivity. So the permittivity here is too low, by at most 180 × 2.57/23.85² = 0.82, and by less as far as those transitions lie higher.

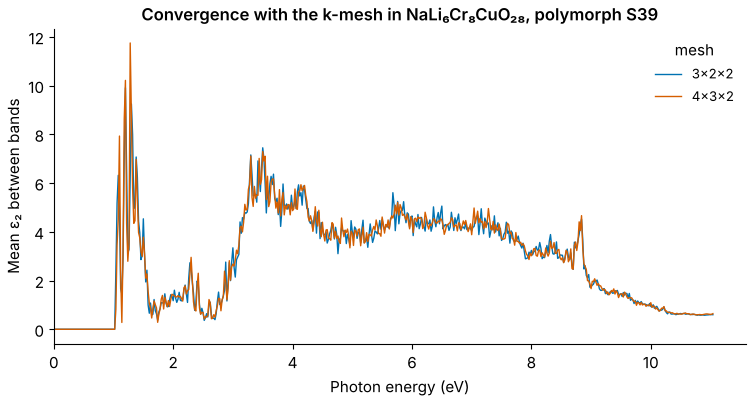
The mean ε₂ of transitions between bands on each k-mesh, as calculated, with no shift and no further smoothing.

#### The gap

The band edges were sought on the finer mesh and in a further run at the held density, at Γ and at the band edges' own points. These are VASP's levels in eV round the gap, where the edges and the least direct gap lie.

```
 k-point     2 :       0.5000    0.3333    0.0000
  band No.  band energies     occupation
    157       1.7921      2.00000
    158       1.9015      2.00000
    159       2.9442      0.00000
    160       3.0688      0.00000
 k-point     1 :       0.5000    0.3333    0.5000
  band No.  band energies     occupation
    157       1.7876      2.00000
    158       1.9004      2.00000
    159       2.9426      0.00000
    160       3.0887      0.00000
```

So r²SCAN+rVV10 has the valence top at (0.5, 0.333, 0) and the conduction bottom at (0.5, 0.333, 0.5), and its gap is 2.9426 − 1.9015 = 1.041 eV. The least direct gap is 1.042 eV, at (0.5, 0.333, 0.5).

A semilocal functional tends to make gaps too narrow, so the levels were calculated again in the hybrid HSE06. A gap needs fewer k-points than a spectrum does. It was run at 500 eV on a 3×3×2 mesh, with the band edges' own points added at no weight where the mesh lacks them. r²SCAN was run first with the same settings and no rVV10, to give the starting orbitals and a gap to compare with.

```
 k-point    11 :       0.5000    0.3333    0.0000
  band No.  band energies     occupation
    157       1.8064      2.00000
    158       1.9158      2.00000
    159       2.9599      0.00000
    160       3.0838      0.00000
 k-point     5 :      -0.3333    0.3333    0.0000
  band No.  band energies     occupation
    157       1.8063      2.00000
    158       1.9099      2.00000
    159       2.9526      0.00000
    160       3.0833      0.00000
```

Its gap is 2.9526 − 1.9158 = 1.037 eV, and its least direct gap among these few points 1.043 eV. The hybrid then took these settings and cycles.

```
ENCUT = 500
NBANDS = 192
GGA = PE
LHFCALC = True
HFSCREEN = 0.20787
PRECFOCK = Fast
```

```
       N       E                     dE             d eps       ncg     rms          rms(c)
DAV:   1    -0.408431171284E+03   -0.40843E+03   -0.58617E+00  8152   0.358E+01    0.758E+00
DAV:   2    -0.407592110179E+03    0.83906E+00   -0.29750E+00  7728   0.298E+01    0.498E+00
DAV:   3    -0.407820347124E+03   -0.22824E+00   -0.64346E-01  8512   0.673E+00    0.421E+00
DAV:   4    -0.407758266736E+03    0.62080E-01   -0.17215E-01  8248   0.781E+00    0.229E+00
DAV:   5    -0.407758486929E+03   -0.22019E-03   -0.11024E-01  7336   0.450E+00    0.171E+00
DAV:   6    -0.407761074695E+03   -0.25878E-02   -0.38527E-02  7472   0.256E+00    0.136E+00
DAV:   7    -0.407759119114E+03    0.19556E-02   -0.12497E-02  6200   0.167E+00    0.776E-01
DAV:   8    -0.407759082281E+03    0.36833E-04   -0.25108E-03  4168   0.830E-01
   1 F= -.40775908E+03 E0= -.40775908E+03  d E =-.133037E-17
```

These are its levels at every point that was run.

```
 k-point     1 :       0.0000    0.0000    0.0000
  band No.  band energies     occupation
    157       1.3677      2.00000
    158       1.4787      2.00000
    159       3.3511      0.00000
    160       3.5054      0.00000
 k-point     2 :       0.3333    0.0000    0.0000
  band No.  band energies     occupation
    157       1.3723      2.00000
    158       1.5142      2.00000
    159       3.3870      0.00000
    160       3.5221      0.00000
 k-point     3 :       0.0000    0.3333    0.0000
  band No.  band energies     occupation
    157       1.3517      2.00000
    158       1.5393      2.00000
    159       3.3653      0.00000
    160       3.4735      0.00000
 k-point     4 :       0.3333    0.3333    0.0000
  band No.  band energies     occupation
    157       1.3607      2.00000
    158       1.5590      2.00000
    159       3.3694      0.00000
    160       3.4606      0.00000
 k-point     5 :      -0.3333    0.3333    0.0000
  band No.  band energies     occupation
    157       1.3572      2.00000
    158       1.5562      2.00000
    159       3.3259      0.00000
    160       3.4821      0.00000
 k-point     6 :       0.0000    0.0000    0.5000
  band No.  band energies     occupation
    157       1.3704      2.00000
    158       1.4705      2.00000
    159       3.3854      0.00000
    160       3.4842      0.00000
 k-point     7 :       0.3333    0.0000    0.5000
  band No.  band energies     occupation
    157       1.3760      2.00000
    158       1.5131      2.00000
    159       3.3944      0.00000
    160       3.5268      0.00000
 k-point     8 :       0.0000    0.3333    0.5000
  band No.  band energies     occupation
    157       1.3487      2.00000
    158       1.5282      2.00000
    159       3.3670      0.00000
    160       3.4649      0.00000
 k-point     9 :       0.3333    0.3333    0.5000
  band No.  band energies     occupation
    157       1.3559      2.00000
    158       1.5557      2.00000
    159       3.3531      0.00000
    160       3.4935      0.00000
 k-point    10 :      -0.3333    0.3333    0.5000
  band No.  band energies     occupation
    157       1.3563      2.00000
    158       1.5514      2.00000
    159       3.3340      0.00000
    160       3.4908      0.00000
 k-point    11 :       0.5000    0.3333    0.0000
  band No.  band energies     occupation
    157       1.3562      2.00000
    158       1.5604      2.00000
    159       3.3356      0.00000
    160       3.4814      0.00000
 k-point    12 :       0.5000    0.3333    0.5000
  band No.  band energies     occupation
    157       1.3539      2.00000
    158       1.5579      2.00000
    159       3.3341      0.00000
    160       3.5068      0.00000
```

The valence top lies at (0.5, 0.333, 0) and the conduction bottom at (-0.333, 0.333, 0), so the gap is 3.3259 − 1.5604 = 1.765 eV. Among these points the least direct gap is 1.770 eV, at (-0.333, 0.333, 0). At the same settings the hybrid thus changes the gap by +0.729 eV. Those settings, with no rVV10, a lower cutoff and fewer points, take the gap from r²SCAN+rVV10's 1.041 to 1.037 eV, which no error bar here covers. Against the gap of the spectrum's own bands, HSE06's lies 1.7655 − 1.0411 = 0.7244 eV higher. Moving all their empty levels up by that puts their least direct gap at 1.042 + 0.724 = 1.77 eV.

For an error bar both were run again on a 2×2×1 mesh. First r²SCAN, then HSE06:

```
 k-point     4 :       0.5000    0.5000    0.0000
  band No.  band energies     occupation
    157       1.8139      2.00000
    158       1.9246      2.00000
    159       2.9422      0.00000
    160       3.0936      0.00000
```

```
 k-point     4 :       0.5000    0.5000    0.0000
  band No.  band energies     occupation
    157       1.3524      2.00000
    158       1.5704      2.00000
    159       3.3137      0.00000
    160       3.4931      0.00000
```

Here the gaps are 2.9422 − 1.9246 = 1.018 eV and 3.3137 − 1.5704 = 1.743 eV, so the hybrid's change is +0.726 eV. HSE06's gaps on the two meshes differ by |1.7655 − 1.7433| = 0.0222 eV.

Spin–orbit coupling was left out, since no p, d or f shell of arsenic or a heavier element makes up 5% of either band edge.

#### Which transitions are allowed

A transition's oscillator strength along an axis is f = ΔE |r|² / (ħ²/2m), with r the dipole between its two states, read from VASP's file WAVEDER. It is added up over degenerate levels, for one spin. ħ²/2m is 3.810 eV Å². Here and below, physical constants are CODATA's. V1 is the highest filled band and C1 the lowest empty one. Here a transition counts as allowed if f reaches 0.05 along some axis, as forbidden if it stays under 0.001, and as weak in between. These are the lowest at the points of the further run, among those from at most the 11 highest filled bands to at most the 7 lowest empty ones, with r²SCAN+rVV10's own energies.

At (0.5, 0.333, 0.5):

| ΔE (eV) | From | To | r² along x, y, z (Å²) | f along x | f along y | f along z | Kind |
| --- | --- | --- | --- | --- | --- | --- | --- |
| 1.042 | V1 (Cu d 63%, O p 18% and Cr d 15%) | C1 (Cr d 72% and O p 22%) | 0.0628, 0.4050, 0.1153 | 0.0172 | 0.1108 | 0.0316 | allowed |
| 1.155 | V2 (Cu d 64%, O p 18% and Cr d 15%) | C1 (Cr d 72% and O p 22%) | 0.2664, 0.0571, 0.0368 | 0.0808 | 0.0173 | 0.0111 | allowed |
| 1.188 | V1 (Cu d 63%, O p 18% and Cr d 15%) | C2 (Cr d 70% and O p 26%) | 0.0109, 0.1854, 0.0213 | 0.0034 | 0.0578 | 0.0066 | allowed |
| 1.244 | V1 (Cu d 63%, O p 18% and Cr d 15%) | C3 (Cr d 69% and O p 26%) | 0.1459, 0.1571, 0.1411 | 0.0476 | 0.0513 | 0.0461 | allowed |
| 1.286 | V1 (Cu d 63%, O p 18% and Cr d 15%) | C4 (Cr d 68% and O p 28%) | 0.0353, 0.0615, 0.0570 | 0.0119 | 0.0207 | 0.0192 | weak |
| 1.301 | V2 (Cu d 64%, O p 18% and Cr d 15%) | C2 (Cr d 70% and O p 26%) | 0.0217, 0.2460, 0.1260 | 0.0074 | 0.0840 | 0.0430 | allowed |
| 1.314 | V1 (Cu d 63%, O p 18% and Cr d 15%) | C5 (Cr d 68% and O p 28%) | 0.3510, 0.0744, 0.0547 | 0.1211 | 0.0257 | 0.0189 | allowed |
| 1.357 | V2 (Cu d 64%, O p 18% and Cr d 15%) | C3 (Cr d 69% and O p 26%) | 0.0293, 0.0130, 0.0220 | 0.0104 | 0.0046 | 0.0078 | weak |
| 1.382 | V1 (Cu d 63%, O p 18% and Cr d 15%) | C6 (Cr d 68% and O p 28%) | 0.2416, 0.0152, 0.0139 | 0.0876 | 0.0055 | 0.0050 | allowed |
| 1.392 | V1 (Cu d 63%, O p 18% and Cr d 15%) | C7 (Cr d 64% and O p 30%) | 0.1723, 0.0021, 0.0760 | 0.0630 | 0.0008 | 0.0278 | allowed |
| 1.399 | V2 (Cu d 64%, O p 18% and Cr d 15%) | C4 (Cr d 68% and O p 28%) | 0.0342, 0.0254, 0.1742 | 0.0125 | 0.0093 | 0.0640 | allowed |
| 1.427 | V2 (Cu d 64%, O p 18% and Cr d 15%) | C5 (Cr d 68% and O p 28%) | 0.0968, 0.0766, 0.0130 | 0.0363 | 0.0287 | 0.0049 | weak |

At (0.5, 0.333, 0):

| ΔE (eV) | From | To | r² along x, y, z (Å²) | f along x | f along y | f along z | Kind |
| --- | --- | --- | --- | --- | --- | --- | --- |
| 1.043 | V1 (Cu d 63%, O p 18% and Cr d 15%) | C1 (Cr d 72% and O p 23%) | 0.0612, 0.4836, 0.1648 | 0.0167 | 0.1323 | 0.0451 | allowed |
| 1.152 | V2 (Cu d 64%, O p 18% and Cr d 15%) | C1 (Cr d 72% and O p 23%) | 0.2618, 0.0462, 0.0461 | 0.0792 | 0.0140 | 0.0140 | allowed |
| 1.167 | V1 (Cu d 63%, O p 18% and Cr d 15%) | C2 (Cr d 70% and O p 26%) | 0.0002, 0.2612, 0.0531 | 0.0001 | 0.0800 | 0.0163 | allowed |
| 1.236 | V1 (Cu d 63%, O p 18% and Cr d 15%) | C3 (Cr d 69% and O p 26%) | 0.0869, 0.0396, 0.0432 | 0.0282 | 0.0128 | 0.0140 | weak |
| 1.262 | V1 (Cu d 63%, O p 18% and Cr d 15%) | C4 (Cr d 68% and O p 27%) | 0.0680, 0.0320, 0.1946 | 0.0225 | 0.0106 | 0.0645 | allowed |
| 1.277 | V2 (Cu d 64%, O p 18% and Cr d 15%) | C2 (Cr d 70% and O p 26%) | 0.0474, 0.2515, 0.2460 | 0.0159 | 0.0843 | 0.0824 | allowed |
| 1.339 | V1 (Cu d 63%, O p 18% and Cr d 15%) | C5 (Cr d 66% and O p 28%) | 0.6901, 0.0217, 0.0247 | 0.2425 | 0.0076 | 0.0087 | allowed |
| 1.345 | V2 (Cu d 64%, O p 18% and Cr d 15%) | C3 (Cr d 69% and O p 26%) | 0.0084, 0.0120, 0.0163 | 0.0030 | 0.0042 | 0.0058 | weak |
| 1.372 | V2 (Cu d 64%, O p 18% and Cr d 15%) | C4 (Cr d 68% and O p 27%) | 0.0310, 0.0473, 0.2052 | 0.0112 | 0.0170 | 0.0739 | allowed |
| 1.381 | V1 (Cu d 63%, O p 18% and Cr d 15%) | C6 (Cr d 68% and O p 29%) | 0.0287, 0.0456, 0.1080 | 0.0104 | 0.0165 | 0.0391 | weak |
| 1.398 | V1 (Cu d 63%, O p 18% and Cr d 15%) | C7 (Cr d 67% and O p 30%) | 0.0154, 0.0530, 0.0022 | 0.0056 | 0.0194 | 0.0008 | weak |
| 1.448 | V2 (Cu d 64%, O p 18% and Cr d 15%) | C5 (Cr d 66% and O p 28%) | 0.1841, 0.0076, 0.0238 | 0.0700 | 0.0029 | 0.0091 | allowed |

At Γ:

| ΔE (eV) | From | To | r² along x, y, z (Å²) | f along x | f along y | f along z | Kind |
| --- | --- | --- | --- | --- | --- | --- | --- |
| 1.117 | V1 (Cu d 62%, O p 18% and Cr d 17%) | C1 (Cr d 72% and O p 24%) | 0.0110, 0.0006, 0.5731 | 0.0032 | 0.0002 | 0.1680 | allowed |
| 1.178 | V2 (Cu d 60%, O p 18% and Cr d 18%) | C1 (Cr d 72% and O p 24%) | 0.0633, 0.1371, 0.0923 | 0.0196 | 0.0424 | 0.0285 | weak |
| 1.255 | V1 (Cu d 62%, O p 18% and Cr d 17%) | C2 (Cr d 70% and O p 26%) | 0.0995, 0.2080, 0.0238 | 0.0328 | 0.0685 | 0.0078 | allowed |
| 1.316 | V2 (Cu d 60%, O p 18% and Cr d 18%) | C2 (Cr d 70% and O p 26%) | 0.0752, 0.0786, 0.2789 | 0.0260 | 0.0272 | 0.0964 | allowed |
| 1.352 | V1 (Cu d 62%, O p 18% and Cr d 17%) | C3 (Cr d 67% and O p 27%) | 0.0293, 0.1189, 0.0073 | 0.0104 | 0.0422 | 0.0026 | weak |
| 1.370 | V1 (Cu d 62%, O p 18% and Cr d 17%) | C4 (Cr d 69% and O p 27%) | 0.0041, 0.0414, 0.0235 | 0.0015 | 0.0149 | 0.0084 | weak |
| 1.413 | V2 (Cu d 60%, O p 18% and Cr d 18%) | C3 (Cr d 67% and O p 27%) | 0.0016, 0.0071, 0.0592 | 0.0006 | 0.0027 | 0.0219 | weak |
| 1.431 | V2 (Cu d 60%, O p 18% and Cr d 18%) | C4 (Cr d 69% and O p 27%) | 0.0325, 0.0375, 0.1429 | 0.0122 | 0.0141 | 0.0537 | allowed |
| 1.433 | V1 (Cu d 62%, O p 18% and Cr d 17%) | C5 (Cr d 69% and O p 28%) | 0.0206, 0.0013, 0.0002 | 0.0077 | 0.0005 | 0.0001 | weak |
| 1.494 | V2 (Cu d 60%, O p 18% and Cr d 18%) | C5 (Cr d 69% and O p 28%) | 0.0118, 0.0012, 0.0179 | 0.0046 | 0.0005 | 0.0070 | weak |
| 1.518 | V1 (Cu d 62%, O p 18% and Cr d 17%) | C6 (Cr d 70% and O p 27%) | 0.0097, 0.0007, 0.0012 | 0.0039 | 0.0003 | 0.0005 | weak |
| 1.548 | V1 (Cu d 62%, O p 18% and Cr d 17%) | C7 (Cr d 63% and O p 31%) | 0.0914, 0.0243, 0.0102 | 0.0371 | 0.0098 | 0.0042 | weak |

The lowest transition, at (0.5, 0.333, 0.5), goes from Cu d 63%, O p 18% and Cr d 15% to Cr d 72% and O p 22%. It is allowed, with f = 0.111 along y.

#### The spectrum

These are rows of VASP's imaginary part, every 0.1 eV and then every 0.5, on the 4×3×2 mesh, from just under the gap, before any shift.

```
  frequency dependent IMAGINARY DIELECTRIC FUNCTION (independent particle, no local field effects) density-density
     E(ev)      X         Y         Z        XY        YZ        ZX
    0.800000    0.000000    0.000000    0.000000    0.000000    0.000000    0.000000
    0.900000    0.000000    0.000000    0.000000    0.000000    0.000000    0.000000
    1.000000    0.000000    0.000000    0.000000    0.000000    0.000000    0.000000
    1.100000    4.408317   12.924517   13.416607   -3.259972   -0.598090    3.170349
    1.200000    9.819644   14.389309    9.361908    3.574354   -1.424881   -2.389643
    1.300000    6.118098    9.310421   10.262342    3.007016    5.157238   -0.515364
    1.400000    5.895783    3.000742    7.039050    0.153155    0.676892    0.158217
    1.500000    5.370091    2.912431    2.176846    0.842202   -0.173481   -0.507769
    1.600000    1.318157    1.134943    0.799274   -0.490412   -0.013054   -0.229214
    1.700000    0.610535    0.567339    1.215982   -0.178234   -0.306068    0.085163
    1.800000    0.707831    0.689861    1.951491    0.249181   -0.366202   -0.322188
    1.900000    0.557622    0.516877    1.664678   -0.066356   -0.040220   -0.217923
    2.000000    2.580725    0.912155    0.969984   -0.094977   -0.097166    0.299236
    2.100000    1.222731    1.394629    0.958188    0.556870   -0.221250   -0.408609
    2.200000    1.436808    1.751963    1.747462    0.452476    0.477793    0.504444
    2.300000    2.324254    4.152035    2.560000    1.074802    1.697960    0.513866
    2.400000    2.076857    2.053605    1.901851   -0.513550   -0.831395    0.029882
    2.500000    1.406424    0.268503    0.484464    0.258899    0.047164    0.253071
    2.600000    0.890185    1.229203    1.784850   -0.252161   -0.951798    0.201814
    2.700000    0.456108    0.398756    0.390424   -0.061141   -0.174218   -0.048128
    2.800000    0.975303    0.586659    0.596067   -0.177019   -0.109295    0.170553
    2.900000    1.256988    0.643035    1.515568   -0.067178   -0.015498   -0.170495
    3.000000    2.813503    1.866476    3.266748   -0.336684   -0.585119    0.745635
    3.100000    3.946195    2.746693    3.396911   -0.545464   -0.072896   -0.065711
    3.200000    7.330859    3.258978    5.275452   -0.184432   -0.404322   -0.551528
    3.300000    9.206504    5.232190    7.873844   -0.238371   -0.094823   -0.987758
    3.400000    5.638353    4.497636    7.626445    0.019501    1.582160   -0.490575
    3.500000    8.653786    6.950342    6.735671    1.367685    1.036389    0.747753
    3.600000    5.516504    4.279559    4.678474    0.648493    0.041487    0.769929
    3.700000    5.334087    6.078309    4.942543    0.232218   -0.483628    0.642465
    3.800000    4.037642    5.385780    4.384686    0.095921   -0.797868    0.457441
    3.900000    4.549986    5.236163    5.134656    0.653681   -0.844949   -0.610550
    4.000000    5.978013    4.900559    4.248716   -0.265906   -0.460357    0.709344
    4.100000    5.965233    5.539708    5.134011    0.728735   -1.967252    0.054701
    4.200000    5.733914    6.737983    5.323499    0.247462   -1.034190   -0.292917
    4.300000    5.207964    4.778097    4.241643    0.005554   -0.284887   -0.275810
    4.400000    5.111868    3.885497    4.301176    0.300656   -0.482273   -0.018049
    4.500000    4.640715    4.437679    4.472591    0.200588   -0.425142    0.184506
    4.600000    4.140686    3.655363    3.288799    0.203780   -0.521744    0.249055
    4.700000    4.722458    2.690185    3.270227    0.111584   -0.621961    0.206641
    4.800000    3.439296    3.130068    3.923832    0.124843    0.004247    0.042416
    4.900000    4.292003    3.194703    3.839146    0.165956   -0.367460   -0.082331
    5.000000    4.463127    3.480239    4.109909   -0.001623   -0.559216    0.753319
    5.100000    3.877170    3.839260    4.412271    0.428497   -1.137024    0.578803
    5.200000    4.099255    2.652118    3.436689    0.153960   -0.212527    0.612435
    5.300000    3.842838    3.155965    4.220298    0.067451   -0.289271    0.596191
    5.400000    5.574041    3.689129    4.846012    0.389612   -0.460329    1.700755
    5.500000    5.522472    4.091463    4.517443    0.046011   -0.919337    0.942167
    5.600000    6.199428    4.006828    3.831872    0.802661   -0.479861    1.110181
    5.700000    5.760967    4.476337    3.976280    1.165308   -0.563465    0.377293
    5.800000    4.950281    4.830893    5.563546    0.459293   -0.270544    0.342977
    5.900000    4.855750    4.167791    4.551372    0.034940   -0.151868    0.193690
    6.000000    4.541137    4.654776    4.541372    0.389785   -0.241459    0.079710
    6.100000    4.407865    4.671445    5.098800    0.320900   -0.768004    0.021496
    6.200000    4.286344    3.807081    4.083733    0.549386   -0.587169    0.099005
    6.300000    4.191065    4.535868    4.336058    0.238341   -0.982732   -0.131768
    6.400000    4.528575    4.099858    4.581991    0.595916   -1.052973   -0.241217
    6.500000    4.808892    4.061702    4.486017    0.618227   -0.810768   -0.053342
    6.600000    4.607123    3.899365    4.154135    0.347309   -0.623026   -0.066365
    6.700000    4.296860    3.855987    4.350206    0.605269   -0.869104    0.254848
    6.800000    4.598227    4.052824    4.418896    0.696958   -0.914364    0.414324
    6.900000    5.365425    4.379565    4.029080    1.072091   -1.416103    0.344495
    7.000000    4.266057    3.404938    3.698247    0.297762   -1.260308    0.379055
    7.100000    5.969680    4.021281    4.492759    1.116923   -1.467719    0.306921
    7.200000    4.442650    3.557966    3.756650    0.491362   -1.311808    0.469176
    7.300000    5.610844    4.076185    4.242019    0.484420   -1.703406    0.558723
    7.400000    5.691746    4.039065    3.840238    0.545359   -1.514226    0.810475
    7.500000    4.150441    3.229935    3.252925    0.231361   -1.333304    0.051867
    7.600000    5.118493    3.556191    4.429572    0.099988   -1.408963    0.765729
    7.700000    4.526213    3.511967    3.307111   -0.015577   -0.825453    0.104040
    7.800000    3.880203    3.180185    3.455531    0.002757   -0.265324    0.189553
    7.900000    3.647001    2.998109    3.076376    0.262041   -0.700113    0.258377
    8.000000    2.868004    2.983823    3.057853    0.356887   -0.674762    0.107874
    8.100000    3.256192    2.814187    2.999251    0.346506   -1.039972    0.226729
    8.200000    3.085201    3.043748    2.966471    0.218268   -0.773338    0.109048
    8.300000    2.821567    3.000534    3.251629   -0.064277    0.065881    0.019901
    8.400000    3.056476    2.941941    3.277299   -0.064918   -0.040139    0.113787
    8.500000    2.534675    2.985480    2.966285   -0.097473    0.048688    0.066576
    8.600000    2.972182    4.038984    2.858744   -0.017197    0.201996    0.039874
    8.700000    2.632450    2.259230    2.235218    0.091281   -0.184985    0.205478
    8.800000    2.908296    5.454727    5.090981   -1.157778    2.509754   -0.782744
    8.900000    2.031751    2.979841    2.553447   -0.384307    0.720990   -0.151538
    9.000000    1.812211    1.481729    1.398642    0.119429   -0.277342    0.030028
    9.100000    1.951878    1.709521    1.767913    0.036906   -0.029481   -0.122871
    9.200000    1.753706    1.516777    1.400462    0.061818   -0.176150   -0.042763
    9.300000    1.530232    1.263252    1.273272    0.022486   -0.092460   -0.080851
    9.400000    1.219298    1.414609    1.458990   -0.050816   -0.291681   -0.114179
    9.500000    1.447306    1.342491    1.611707    0.039662   -0.245839   -0.014925
    9.600000    1.393150    1.216348    1.418000    0.134944   -0.255715   -0.090621
    9.700000    1.303598    1.091446    1.147142    0.082244   -0.086428   -0.161281
    9.800000    1.058226    1.092718    1.104246   -0.009018   -0.049347    0.018054
    9.900000    1.212102    0.937485    0.940699    0.044447   -0.055960   -0.027759
   10.000000    1.148790    1.224685    1.032972   -0.151702   -0.127873   -0.005485
   10.100000    0.878988    0.871181    0.993479   -0.032102   -0.121657   -0.048768
   10.200000    0.652983    0.889108    1.050654   -0.054560   -0.284568   -0.048413
   10.300000    0.617537    0.734717    0.719775   -0.033757    0.007514   -0.058678
   10.400000    0.620156    0.617946    0.659254    0.041335    0.077088   -0.076375
   10.500000    0.574124    0.611418    0.670276    0.018012    0.080836   -0.010851
   10.600000    0.594186    0.635025    0.683279    0.027346    0.017419   -0.038047
   10.700000    0.543521    0.697416    0.661596   -0.050283   -0.015309   -0.010133
   10.800000    0.542266    0.605263    0.642726   -0.034964    0.027979   -0.030944
   10.900000    0.573518    0.630159    0.635741   -0.006947    0.042028   -0.024867
   11.000000    0.573628    0.622328    0.633604   -0.033642    0.050884   -0.023051
   11.500000    0.708610    0.769447    0.751215   -0.011150    0.016295   -0.026314
   12.000000    0.868902    0.910255    0.844830   -0.050509   -0.056934    0.021755
   12.500000    0.909857    0.892485    0.914611   -0.136139    0.052969   -0.044513
   13.000000    0.920383    1.059006    1.057619   -0.084279    0.066227   -0.061268
   13.500000    1.080068    1.133216    1.051852   -0.095029    0.126799   -0.043358
   14.000000    1.095209    1.173672    1.021523   -0.029912    0.093762    0.011729
   14.500000    1.067716    1.169594    1.013669   -0.078707    0.094324    0.037664
   15.000000    1.179181    1.202958    1.053767   -0.040761    0.042895    0.014784
   15.500000    1.200538    1.171034    1.092332    0.002267    0.034875    0.046053
   16.000000    1.184148    1.215647    1.085407   -0.002112    0.026823    0.035773
   16.500000    1.155384    1.227051    1.209819    0.010582   -0.005672    0.039013
   17.000000    1.139594    1.299031    1.283544   -0.033961   -0.043097   -0.000757
   17.500000    1.285669    1.371247    1.309321   -0.072528   -0.047695   -0.028094
   18.000000    1.145995    1.273322    1.305353   -0.040134    0.011962    0.076886
   18.500000    1.241167    1.308755    1.290043   -0.090797    0.055502   -0.074708
   19.000000    1.290817    1.194814    1.136393   -0.092680    0.019694   -0.044434
   19.500000    1.145629    1.199707    1.118570    0.012483    0.045362   -0.103714
   20.000000    1.205819    1.391533    1.305511   -0.108709    0.207431   -0.119839
   20.500000    1.089997    1.244773    1.288004   -0.040844    0.082890   -0.106550
   21.000000    0.990696    0.987767    1.039677    0.003918   -0.022218    0.013139
   21.500000    0.877123    0.884548    0.951663    0.018942    0.010970    0.026843
   22.000000    0.915969    0.846954    0.948163    0.067646   -0.032479   -0.021843
   22.500000    0.937056    0.895242    0.845271    0.038226   -0.032796   -0.038863
   23.000000    0.774101    0.718428    0.755355   -0.016124   -0.029815   -0.015057
   23.500000    0.698655    0.668655    0.698901    0.029984    0.025139    0.023127
```

Every transition under 30 eV was moved up by the 0.724 eV that brings the gap to HSE06's, with its dipole kept, and ε₁ was found again. That takes the mean static permittivity from 6.53 to 5.52, with principal values from 5.05 to 5.87.

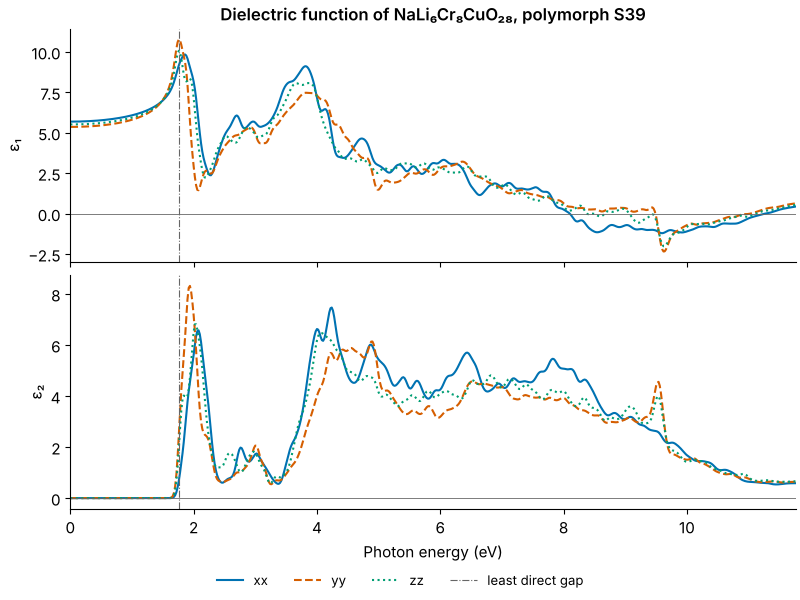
The real (top) and imaginary (bottom) diagonal parts of the dielectric tensor from independent transitions in r²SCAN+rVV10, moved up by 0.72 eV to HSE06's gap, smoothed by 0.05 eV.

The table gives the tensor that results, in the axes above, each value as a mean over 0.02 eV. The complex index is n + ik = √ε, the absorption coefficient is α = 4πk/λ, and the reflectance face on is |(√ε − 1)/(√ε + 1)|². In the table n, k and α are those of the mean of the tensor's diagonal, and R is the mean over its three principal polarisations.

| Energy (eV) | ε₁ xx | ε₁ yy | ε₁ zz | ε₁ xy | ε₁ xz | ε₁ yz | ε₂ xx | ε₂ yy | ε₂ zz | ε₂ xy | ε₂ xz | ε₂ yz | n | k | α (1/µm) | R (%) |
| --- | --- | --- | --- | --- | --- | --- | --- | --- | --- | --- | --- | --- | --- | --- | --- | --- |
| 0.0 | 5.69 | 5.36 | 5.51 | 0.27 | 0.05 | -0.28 | 0.00 | 0.00 | 0.00 | 0.00 | 0.00 | 0.00 | 2.350 | 0.000 | 0.00 | 16.2 |
| 0.5 | 5.77 | 5.45 | 5.60 | 0.27 | 0.05 | -0.28 | 0.00 | 0.00 | 0.00 | 0.00 | 0.00 | 0.00 | 2.368 | 0.000 | 0.00 | 16.5 |
| 0.8 | 5.92 | 5.62 | 5.76 | 0.29 | 0.05 | -0.28 | 0.00 | 0.00 | 0.00 | 0.00 | 0.00 | 0.00 | 2.401 | 0.000 | 0.00 | 17.0 |
| 0.9 | 5.99 | 5.70 | 5.84 | 0.30 | 0.05 | -0.28 | 0.00 | 0.00 | 0.00 | 0.00 | 0.00 | 0.00 | 2.417 | 0.000 | 0.00 | 17.2 |
| 1.0 | 6.08 | 5.80 | 5.93 | 0.31 | 0.05 | -0.28 | 0.00 | 0.00 | 0.00 | 0.00 | 0.00 | 0.00 | 2.437 | 0.000 | 0.00 | 17.5 |
| 1.1 | 6.18 | 5.93 | 6.05 | 0.33 | 0.05 | -0.28 | 0.00 | 0.00 | 0.00 | 0.00 | 0.00 | 0.00 | 2.461 | 0.000 | 0.00 | 17.8 |
| 1.2 | 6.31 | 6.09 | 6.20 | 0.34 | 0.05 | -0.28 | 0.00 | 0.00 | 0.00 | 0.00 | 0.00 | 0.00 | 2.490 | 0.000 | 0.00 | 18.2 |
| 1.3 | 6.48 | 6.30 | 6.39 | 0.36 | 0.05 | -0.27 | 0.00 | 0.00 | 0.00 | 0.00 | 0.00 | 0.00 | 2.527 | 0.000 | 0.00 | 18.7 |
| 1.4 | 6.69 | 6.58 | 6.64 | 0.39 | 0.05 | -0.27 | 0.00 | 0.00 | 0.00 | 0.00 | 0.00 | 0.00 | 2.576 | 0.000 | 0.00 | 19.4 |
| 1.5 | 6.98 | 7.00 | 6.99 | 0.43 | 0.05 | -0.26 | 0.00 | 0.00 | 0.00 | 0.00 | 0.00 | 0.00 | 2.644 | 0.000 | 0.00 | 20.3 |
| 1.6 | 7.41 | 7.69 | 7.56 | 0.47 | 0.08 | -0.25 | 0.00 | 0.00 | 0.00 | 0.00 | 0.00 | 0.00 | 2.748 | 0.000 | 0.00 | 21.7 |
| 1.7 | 8.20 | 9.23 | 8.74 | 0.48 | 0.19 | -0.23 | 0.00 | 0.00 | 0.00 | 0.00 | 0.00 | 0.00 | 2.954 | 0.000 | 0.00 | 24.4 |
| 1.8 | 10.13 | 11.56 | 12.34 | 0.21 | 0.34 | -0.64 | 1.58 | 6.59 | 4.68 | -1.10 | 1.48 | 0.27 | 3.426 | 0.625 | 11.40 | 31.7 |
| 1.9 | 11.11 | 13.51 | 10.18 | 4.04 | -1.57 | -0.76 | 4.95 | 13.48 | 3.86 | 0.56 | -1.73 | -2.02 | 3.562 | 1.043 | 20.09 | 34.2 |
| 2.0 | 9.55 | 6.10 | 10.67 | 0.66 | 0.76 | 3.55 | 7.69 | 10.47 | 11.69 | 5.29 | 0.32 | 3.22 | 3.319 | 1.499 | 30.38 | 35.1 |
| 2.1 | 4.54 | 2.37 | 5.32 | -1.47 | 0.62 | -1.00 | 7.66 | 3.21 | 8.36 | 0.64 | 0.78 | 0.02 | 2.417 | 1.327 | 28.24 | 27.3 |
| 2.2 | 3.63 | 3.33 | 1.94 | -0.40 | -0.43 | -1.12 | 4.09 | 2.34 | 2.67 | 0.51 | -0.12 | 0.15 | 1.899 | 0.799 | 17.81 | 17.2 |
| 2.3 | 2.11 | 2.14 | 2.69 | -0.87 | 0.24 | -0.82 | 1.65 | 1.48 | 2.01 | 0.02 | -0.37 | 0.07 | 1.611 | 0.532 | 12.39 | 10.4 |
| 2.4 | 3.86 | 3.70 | 4.40 | -0.31 | 0.24 | -1.02 | 0.72 | 0.75 | 1.80 | -0.08 | 0.05 | 0.14 | 2.015 | 0.271 | 6.58 | 12.0 |
| 2.5 | 5.03 | 4.32 | 5.35 | 0.03 | -0.04 | -0.51 | 0.60 | 0.54 | 1.21 | 0.13 | -0.22 | -0.41 | 2.220 | 0.176 | 4.46 | 14.6 |
| 2.6 | 5.28 | 4.46 | 4.52 | -0.08 | 0.46 | -0.11 | 0.89 | 0.72 | 1.87 | 0.02 | -0.63 | -0.24 | 2.196 | 0.265 | 6.97 | 14.9 |
| 2.7 | 6.62 | 4.79 | 4.28 | -0.10 | 0.53 | -0.26 | 1.13 | 1.57 | 1.48 | 0.34 | -0.06 | 0.08 | 2.307 | 0.302 | 8.26 | 16.3 |
| 2.8 | 4.81 | 5.32 | 5.35 | 0.46 | 0.10 | -0.37 | 1.76 | 1.24 | 1.10 | 0.23 | -0.15 | -0.08 | 2.291 | 0.299 | 8.48 | 16.1 |
| 2.9 | 5.70 | 5.58 | 5.49 | 0.08 | 0.47 | -0.30 | 1.48 | 1.27 | 1.99 | 0.34 | 0.42 | 0.45 | 2.387 | 0.331 | 9.72 | 17.6 |
| 3.0 | 6.09 | 5.89 | 5.10 | 0.01 | 0.21 | 0.11 | 1.89 | 2.41 | 2.05 | 0.79 | 0.04 | 0.35 | 2.425 | 0.437 | 13.28 | 18.7 |
| 3.1 | 5.56 | 4.89 | 5.26 | -0.52 | 0.52 | -1.39 | 0.85 | 0.56 | 0.88 | -0.08 | -0.10 | -0.19 | 2.295 | 0.166 | 5.23 | 15.3 |
| 3.2 | 5.78 | 4.27 | 4.95 | 0.14 | 0.15 | -0.48 | 0.96 | 0.51 | 0.56 | 0.02 | 0.04 | 0.05 | 2.241 | 0.151 | 4.89 | 14.7 |
| 3.3 | 6.12 | 5.64 | 6.44 | -0.24 | 0.15 | -0.92 | 0.42 | 0.68 | 0.59 | -0.06 | 0.13 | -0.49 | 2.465 | 0.113 | 3.79 | 17.9 |
| 3.4 | 7.01 | 5.74 | 6.30 | -0.01 | 0.05 | -0.37 | 0.38 | 0.69 | 0.63 | -0.16 | 0.14 | -0.44 | 2.522 | 0.112 | 3.87 | 18.7 |
| 3.5 | 7.79 | 6.09 | 6.74 | 0.11 | 0.21 | -0.07 | 1.82 | 1.03 | 0.93 | -0.52 | -0.03 | -0.33 | 2.632 | 0.240 | 8.50 | 20.5 |
| 3.6 | 7.46 | 6.30 | 7.71 | 0.03 | -0.20 | -0.30 | 2.58 | 1.52 | 2.00 | -0.10 | 0.46 | -0.36 | 2.702 | 0.377 | 13.74 | 21.9 |
| 3.7 | 8.57 | 7.22 | 8.07 | -0.08 | 0.17 | -0.50 | 2.76 | 1.64 | 2.94 | -0.18 | 0.22 | 0.02 | 2.852 | 0.429 | 16.08 | 24.0 |
| 3.8 | 9.07 | 7.61 | 7.91 | 0.03 | -0.30 | 0.35 | 3.79 | 2.38 | 3.23 | -0.45 | 0.16 | -0.52 | 2.913 | 0.537 | 20.68 | 25.3 |
| 3.9 | 9.08 | 7.49 | 8.21 | 0.83 | -0.41 | -0.49 | 5.52 | 3.10 | 4.31 | -0.68 | -0.15 | 0.38 | 2.964 | 0.727 | 28.73 | 27.0 |
| 4.0 | 7.83 | 7.57 | 7.62 | 0.57 | -0.20 | 0.22 | 7.13 | 4.02 | 6.50 | -0.22 | -1.02 | -0.07 | 2.944 | 0.999 | 40.50 | 28.9 |
| 4.1 | 6.39 | 6.75 | 5.64 | 0.90 | 0.54 | 0.11 | 6.09 | 4.18 | 6.18 | -0.32 | -1.09 | 0.82 | 2.700 | 1.016 | 42.20 | 27.0 |
| 4.2 | 6.38 | 6.69 | 5.05 | 0.89 | 1.36 | -1.43 | 6.78 | 5.59 | 5.91 | 0.38 | -0.25 | 1.67 | 2.704 | 1.127 | 47.96 | 28.9 |
| 4.3 | 3.50 | 5.21 | 3.71 | 0.19 | 0.75 | -1.94 | 7.14 | 5.22 | 5.84 | 0.67 | 0.53 | 0.53 | 2.397 | 1.266 | 55.17 | 28.1 |
| 4.4 | 3.35 | 5.20 | 3.07 | 0.16 | 0.41 | -1.93 | 5.77 | 6.61 | 6.11 | 0.20 | 0.37 | 0.00 | 2.362 | 1.305 | 58.20 | 28.2 |
| 4.5 | 3.47 | 4.89 | 3.50 | 0.05 | 0.11 | -1.42 | 5.06 | 5.93 | 5.57 | 0.32 | 0.23 | -0.90 | 2.318 | 1.190 | 54.29 | 25.4 |
| 4.6 | 4.15 | 3.81 | 3.46 | 0.10 | 0.02 | -1.03 | 4.40 | 5.66 | 4.92 | 0.71 | -0.34 | -1.02 | 2.246 | 1.112 | 51.82 | 23.5 |
| 4.7 | 4.90 | 3.35 | 3.31 | -0.44 | 0.81 | -0.67 | 5.00 | 5.95 | 4.30 | -0.05 | -0.09 | -0.83 | 2.262 | 1.124 | 53.54 | 24.1 |
| 4.8 | 4.65 | 3.62 | 3.21 | 0.20 | 0.16 | -0.97 | 5.12 | 5.00 | 4.66 | 0.24 | -0.14 | -1.22 | 2.244 | 1.098 | 53.42 | 23.3 |
| 4.9 | 3.25 | 2.60 | 3.12 | 0.22 | 0.22 | -0.42 | 6.35 | 6.40 | 4.56 | -0.17 | 0.27 | -0.91 | 2.178 | 1.324 | 65.77 | 26.2 |
| 5.0 | 2.99 | 1.34 | 2.52 | 0.01 | 0.48 | 0.14 | 5.44 | 4.20 | 3.79 | 0.21 | -0.32 | -0.65 | 1.912 | 1.171 | 59.34 | 22.4 |
| 5.1 | 2.78 | 2.20 | 3.17 | -0.03 | 0.72 | -0.38 | 5.51 | 4.48 | 4.66 | 0.18 | 0.04 | -0.53 | 2.038 | 1.198 | 61.94 | 23.7 |
| 5.2 | 2.41 | 1.84 | 2.88 | 0.19 | 0.64 | -0.39 | 4.26 | 3.78 | 3.53 | 0.00 | -0.14 | -0.20 | 1.859 | 1.039 | 54.74 | 20.0 |
| 5.3 | 3.04 | 1.89 | 2.78 | 0.27 | 0.41 | -0.30 | 4.99 | 3.71 | 3.55 | 0.15 | 0.21 | -0.86 | 1.923 | 1.062 | 57.05 | 20.2 |
| 5.4 | 2.97 | 2.00 | 2.86 | 0.19 | 0.41 | -0.38 | 5.36 | 3.49 | 4.14 | 0.14 | 0.21 | -0.85 | 1.957 | 1.106 | 60.52 | 21.1 |
| 5.5 | 2.53 | 2.46 | 3.21 | 0.15 | 0.63 | -0.08 | 3.94 | 3.16 | 3.86 | 0.36 | 0.04 | -0.31 | 1.909 | 0.956 | 53.30 | 18.6 |
| 5.6 | 3.05 | 2.41 | 2.84 | 0.21 | 0.48 | -0.41 | 4.78 | 3.28 | 3.96 | 0.13 | 0.44 | -0.56 | 1.954 | 1.026 | 58.23 | 19.9 |
| 5.7 | 2.51 | 2.84 | 3.36 | -0.04 | 0.85 | -0.35 | 4.29 | 3.40 | 3.93 | 0.04 | 0.64 | -0.73 | 1.968 | 0.984 | 56.85 | 19.4 |
| 5.8 | 2.76 | 2.69 | 2.94 | 0.39 | 0.45 | -0.39 | 3.69 | 3.64 | 4.27 | 0.02 | 0.73 | -1.09 | 1.945 | 0.994 | 58.44 | 19.1 |
| 5.9 | 3.34 | 2.18 | 2.68 | 0.15 | 0.55 | 0.02 | 4.89 | 3.49 | 3.95 | 0.24 | 0.65 | -0.56 | 1.959 | 1.049 | 62.75 | 20.3 |
| 6.0 | 3.24 | 2.88 | 2.90 | 0.18 | 0.21 | -0.10 | 4.11 | 3.13 | 4.24 | 0.06 | 0.86 | -0.45 | 1.984 | 0.965 | 58.67 | 19.1 |
| 6.1 | 3.41 | 2.92 | 2.74 | 0.46 | 0.36 | -0.10 | 4.62 | 3.45 | 4.26 | -0.03 | 0.91 | -0.35 | 2.015 | 1.019 | 63.02 | 20.2 |
| 6.2 | 3.36 | 3.12 | 2.74 | 0.39 | 0.04 | -0.40 | 4.54 | 3.24 | 3.74 | -0.01 | 0.48 | -0.63 | 1.999 | 0.961 | 60.36 | 19.2 |
| 6.3 | 3.26 | 3.22 | 2.35 | 0.67 | -0.04 | -0.12 | 5.16 | 3.66 | 3.83 | 0.35 | 0.73 | -0.26 | 2.010 | 1.049 | 66.96 | 20.7 |
| 6.4 | 2.53 | 3.26 | 2.89 | 0.73 | -0.58 | -0.45 | 5.54 | 4.21 | 4.00 | 0.52 | 0.78 | -0.15 | 2.038 | 1.124 | 72.91 | 22.4 |
| 6.5 | 1.37 | 2.73 | 2.92 | -0.13 | -0.36 | -0.23 | 5.17 | 4.53 | 4.69 | 0.45 | 0.18 | -0.60 | 1.959 | 1.224 | 80.65 | 23.9 |
| 6.6 | 1.06 | 2.20 | 2.42 | 0.11 | -0.40 | -0.33 | 5.22 | 4.43 | 4.28 | -0.01 | 0.35 | -0.16 | 1.859 | 1.249 | 83.53 | 23.9 |
| 6.7 | 1.49 | 2.22 | 2.32 | 0.26 | -0.27 | -0.47 | 4.48 | 4.63 | 4.43 | 0.49 | 0.10 | -0.39 | 1.864 | 1.210 | 82.18 | 23.0 |
| 6.8 | 1.74 | 1.93 | 2.17 | 0.12 | -0.15 | -0.61 | 4.25 | 4.29 | 4.81 | 0.33 | 0.12 | -0.60 | 1.845 | 1.207 | 83.16 | 22.8 |
| 6.9 | 1.95 | 1.52 | 1.42 | 0.33 | -0.34 | -0.51 | 4.28 | 4.10 | 4.27 | 0.55 | 0.16 | -0.57 | 1.754 | 1.202 | 84.05 | 22.4 |
| 7.0 | 1.40 | 1.63 | 1.73 | -0.06 | -0.12 | -0.53 | 4.14 | 4.27 | 4.03 | 0.48 | -0.31 | -0.88 | 1.736 | 1.194 | 84.71 | 22.0 |
| 7.1 | 1.93 | 1.19 | 1.59 | 0.19 | -0.08 | -0.42 | 4.33 | 4.25 | 4.96 | 0.43 | 0.08 | -0.92 | 1.782 | 1.266 | 91.13 | 23.6 |
| 7.2 | 1.58 | 1.54 | 1.20 | 0.07 | 0.27 | -0.23 | 4.83 | 4.04 | 4.65 | 0.58 | -0.18 | -0.83 | 1.756 | 1.283 | 93.65 | 23.8 |
| 7.3 | 1.71 | 1.61 | 1.41 | -0.05 | 0.12 | -0.45 | 4.62 | 3.82 | 4.24 | 0.44 | 0.18 | -0.74 | 1.745 | 1.212 | 89.67 | 22.4 |
| 7.4 | 1.36 | 1.18 | 0.99 | 0.23 | 0.30 | -0.26 | 4.68 | 4.11 | 4.76 | 0.68 | 0.32 | -1.09 | 1.710 | 1.321 | 99.10 | 24.5 |
| 7.5 | 1.58 | 1.24 | 1.13 | 0.19 | 0.38 | -0.44 | 4.46 | 4.15 | 4.27 | 0.55 | 0.39 | -0.84 | 1.704 | 1.260 | 95.77 | 23.5 |
| 7.6 | 1.53 | 1.24 | 0.71 | 0.09 | 0.03 | -0.62 | 5.03 | 4.03 | 3.92 | 1.07 | 0.45 | -1.10 | 1.679 | 1.289 | 99.25 | 23.8 |
| 7.7 | 1.17 | 1.00 | 1.17 | -0.22 | -0.02 | -0.51 | 5.16 | 3.80 | 3.90 | 0.62 | 0.42 | -1.37 | 1.665 | 1.288 | 100.49 | 23.4 |
| 7.8 | 1.28 | 0.82 | 0.99 | -0.27 | 0.06 | -0.04 | 5.43 | 3.84 | 4.30 | 0.84 | 0.47 | -1.54 | 1.683 | 1.343 | 106.20 | 24.1 |
| 7.9 | 0.21 | 0.85 | 0.55 | -0.40 | 0.11 | 0.15 | 5.36 | 3.81 | 4.07 | 0.55 | 0.55 | -1.60 | 1.578 | 1.399 | 111.99 | 25.4 |
| 8.0 | 0.42 | 0.73 | 0.58 | -0.73 | 0.16 | 0.42 | 5.50 | 4.24 | 4.74 | 0.70 | 0.74 | -1.92 | 1.649 | 1.465 | 118.75 | 26.5 |
| 8.1 | 0.07 | 0.41 | 0.10 | -0.51 | -0.16 | 0.69 | 4.85 | 3.48 | 3.82 | 0.31 | 0.85 | -1.44 | 1.458 | 1.389 | 114.03 | 25.5 |
| 8.2 | -0.76 | 0.18 | 0.22 | -0.69 | -0.44 | 0.95 | 5.06 | 3.64 | 3.63 | 0.24 | 0.28 | -1.60 | 1.413 | 1.455 | 120.95 | 27.5 |
| 8.3 | -0.05 | 0.46 | 0.89 | -0.51 | -0.25 | 0.91 | 4.50 | 3.53 | 4.06 | 0.11 | 0.64 | -1.22 | 1.497 | 1.345 | 113.15 | 25.4 |
| 8.4 | -0.90 | 0.20 | -0.28 | -0.34 | -0.37 | 1.08 | 4.60 | 3.23 | 3.50 | 0.19 | 0.05 | -1.07 | 1.317 | 1.435 | 122.16 | 28.3 |
| 8.5 | -1.18 | 0.30 | -0.06 | -0.32 | -0.36 | 1.40 | 4.10 | 3.13 | 3.59 | -0.03 | 0.26 | -0.87 | 1.285 | 1.403 | 120.86 | 28.9 |
| 8.6 | -1.05 | -0.01 | -0.31 | -0.25 | -0.38 | 0.95 | 3.52 | 3.39 | 3.43 | 0.26 | 0.35 | -0.59 | 1.228 | 1.403 | 122.26 | 29.0 |
| 8.7 | -0.88 | 0.35 | 0.32 | -0.32 | -0.38 | 0.94 | 3.32 | 2.93 | 2.94 | 0.43 | 0.21 | -0.83 | 1.223 | 1.252 | 110.43 | 25.1 |
| 8.8 | -0.74 | 0.14 | -0.07 | -0.56 | -0.29 | 1.00 | 3.38 | 2.94 | 2.94 | 0.34 | 0.30 | -0.88 | 1.199 | 1.288 | 114.92 | 25.9 |
| 8.9 | -0.90 | 0.45 | 0.18 | -0.62 | -0.45 | 1.32 | 3.17 | 3.00 | 3.15 | 0.16 | 0.14 | -0.55 | 1.227 | 1.264 | 114.04 | 27.2 |
| 9.0 | -0.72 | 0.35 | 0.21 | -0.56 | -0.46 | 1.36 | 2.95 | 2.83 | 3.31 | 0.02 | 0.03 | -0.06 | 1.220 | 1.241 | 113.23 | 27.5 |
| 9.1 | -0.86 | 0.08 | -0.26 | -0.53 | -0.24 | 1.03 | 3.39 | 3.35 | 3.79 | 0.05 | 0.05 | 0.07 | 1.260 | 1.392 | 128.41 | 29.8 |
| 9.2 | -1.17 | 0.12 | -0.82 | -0.49 | -0.34 | 1.00 | 2.91 | 2.84 | 3.28 | 0.07 | 0.06 | -0.18 | 1.108 | 1.359 | 126.74 | 30.6 |
| 9.3 | -0.90 | 0.62 | -0.32 | -0.53 | -0.46 | 1.36 | 2.99 | 3.38 | 3.09 | -0.01 | 0.17 | 0.12 | 1.217 | 1.296 | 122.13 | 29.4 |
| 9.4 | -0.97 | -0.11 | -0.62 | -0.53 | -0.66 | 1.12 | 2.60 | 2.75 | 2.65 | -0.02 | 0.11 | 0.33 | 1.039 | 1.283 | 122.23 | 31.5 |
| 9.5 | -0.93 | 0.45 | 0.22 | -0.77 | -0.76 | 1.58 | 2.41 | 4.28 | 3.82 | -0.72 | -0.47 | 1.59 | 1.307 | 1.340 | 129.03 | 34.1 |
| 9.6 | -1.32 | -3.00 | -2.48 | 0.44 | 0.23 | -1.31 | 2.32 | 3.09 | 3.08 | -0.32 | -0.19 | 0.64 | 0.825 | 1.717 | 167.04 | 45.0 |
| 9.7 | -1.07 | -1.74 | -1.80 | 0.19 | -0.15 | -0.42 | 2.06 | 1.67 | 1.92 | 0.00 | 0.10 | -0.29 | 0.668 | 1.409 | 138.51 | 44.4 |
| 9.8 | -1.21 | -1.14 | -1.28 | -0.04 | -0.14 | 0.12 | 2.16 | 1.78 | 1.98 | 0.09 | -0.12 | -0.10 | 0.744 | 1.327 | 131.85 | 38.1 |
| 9.9 | -1.24 | -0.87 | -1.22 | -0.08 | -0.20 | 0.06 | 1.99 | 1.49 | 1.63 | -0.03 | 0.04 | -0.09 | 0.680 | 1.253 | 125.75 | 37.9 |
| 10.0 | -1.11 | -0.74 | -0.81 | -0.20 | -0.19 | 0.06 | 1.66 | 1.46 | 1.43 | 0.07 | -0.08 | -0.11 | 0.659 | 1.149 | 116.48 | 35.1 |
| 10.1 | -1.05 | -0.64 | -0.59 | -0.13 | -0.18 | 0.10 | 1.58 | 1.72 | 1.60 | -0.06 | -0.07 | -0.27 | 0.722 | 1.130 | 115.72 | 32.2 |
| 10.2 | -0.77 | -0.66 | -0.53 | -0.05 | -0.18 | 0.27 | 1.48 | 1.29 | 1.40 | 0.02 | 0.07 | -0.15 | 0.664 | 1.046 | 108.18 | 30.9 |
| 10.3 | -0.79 | -0.67 | -0.68 | -0.09 | -0.19 | 0.36 | 1.50 | 1.40 | 1.53 | 0.02 | -0.11 | -0.30 | 0.681 | 1.084 | 113.21 | 31.5 |
| 10.4 | -0.83 | -0.60 | -0.60 | -0.16 | -0.13 | 0.43 | 1.46 | 1.24 | 1.18 | 0.07 | -0.12 | -0.08 | 0.625 | 1.033 | 108.92 | 32.3 |
| 10.5 | -0.73 | -0.38 | -0.45 | -0.19 | -0.07 | 0.37 | 1.09 | 1.02 | 1.12 | 0.02 | -0.02 | -0.08 | 0.582 | 0.927 | 98.69 | 30.5 |
| 10.6 | -0.54 | -0.30 | -0.47 | -0.21 | -0.09 | 0.27 | 1.15 | 0.95 | 0.97 | 0.07 | -0.04 | -0.02 | 0.582 | 0.879 | 94.45 | 28.8 |
| 10.7 | -0.61 | -0.10 | -0.27 | -0.20 | -0.13 | 0.26 | 1.00 | 0.95 | 0.96 | -0.13 | 0.02 | -0.06 | 0.590 | 0.822 | 89.13 | 27.0 |
| 10.8 | -0.66 | -0.20 | -0.21 | -0.08 | -0.12 | 0.27 | 0.89 | 0.80 | 0.87 | -0.04 | -0.08 | -0.06 | 0.533 | 0.801 | 87.72 | 28.8 |
| 10.9 | -0.46 | 0.04 | -0.01 | -0.14 | -0.08 | 0.20 | 0.72 | 0.83 | 0.98 | 0.01 | -0.13 | -0.18 | 0.596 | 0.707 | 78.07 | 23.3 |
| 11.0 | -0.29 | -0.03 | -0.25 | -0.12 | -0.07 | 0.48 | 0.63 | 0.73 | 0.76 | -0.06 | -0.04 | -0.04 | 0.522 | 0.680 | 75.78 | 26.7 |
| 11.1 | -0.18 | 0.06 | -0.03 | -0.05 | -0.07 | 0.39 | 0.63 | 0.66 | 0.68 | -0.03 | -0.05 | 0.06 | 0.552 | 0.595 | 66.93 | 23.0 |
| 11.2 | -0.07 | 0.20 | 0.13 | -0.13 | -0.05 | 0.30 | 0.61 | 0.62 | 0.67 | 0.03 | -0.01 | 0.09 | 0.603 | 0.524 | 59.48 | 17.8 |
| 11.3 | 0.02 | 0.34 | 0.18 | -0.14 | -0.06 | 0.23 | 0.62 | 0.64 | 0.73 | 0.03 | -0.05 | 0.01 | 0.659 | 0.506 | 57.91 | 13.9 |
| 11.4 | 0.12 | 0.40 | 0.24 | -0.17 | -0.05 | 0.27 | 0.52 | 0.64 | 0.65 | -0.01 | -0.03 | 0.00 | 0.675 | 0.448 | 51.76 | 12.4 |
| 11.5 | 0.25 | 0.43 | 0.35 | -0.12 | -0.06 | 0.28 | 0.53 | 0.62 | 0.64 | -0.04 | -0.03 | 0.02 | 0.717 | 0.416 | 48.47 | 10.0 |
| 11.6 | 0.33 | 0.55 | 0.42 | -0.12 | -0.05 | 0.27 | 0.57 | 0.61 | 0.63 | 0.00 | -0.02 | 0.04 | 0.769 | 0.393 | 46.15 | 7.8 |
| 11.7 | 0.39 | 0.59 | 0.49 | -0.13 | -0.05 | 0.25 | 0.58 | 0.63 | 0.64 | -0.03 | -0.02 | 0.05 | 0.800 | 0.387 | 45.91 | 6.8 |
| 12.0 | 0.61 | 0.79 | 0.66 | -0.12 | -0.06 | 0.19 | 0.65 | 0.66 | 0.71 | -0.01 | -0.01 | 0.03 | 0.909 | 0.371 | 45.18 | 4.4 |
| 12.5 | 0.78 | 0.93 | 0.85 | -0.12 | -0.05 | 0.17 | 0.81 | 0.85 | 0.87 | -0.04 | -0.02 | 0.03 | 1.014 | 0.416 | 52.74 | 4.3 |
| 13.0 | 0.87 | 1.01 | 0.93 | -0.15 | -0.04 | 0.21 | 0.89 | 0.91 | 0.88 | -0.10 | -0.04 | -0.01 | 1.056 | 0.423 | 55.75 | 4.4 |
| 13.5 | 0.82 | 1.06 | 0.98 | -0.03 | -0.05 | 0.20 | 0.95 | 1.01 | 1.01 | -0.08 | 0.03 | 0.05 | 1.080 | 0.458 | 62.65 | 5.0 |
| 14.0 | 0.96 | 1.10 | 0.96 | -0.07 | -0.02 | 0.17 | 0.95 | 1.05 | 1.05 | -0.05 | -0.02 | 0.11 | 1.103 | 0.461 | 65.45 | 4.9 |
| 14.5 | 0.93 | 1.06 | 0.85 | 0.01 | 0.04 | 0.09 | 1.08 | 1.11 | 1.07 | -0.09 | -0.04 | 0.13 | 1.093 | 0.496 | 72.88 | 5.5 |
| 15.0 | 0.87 | 1.01 | 0.96 | -0.04 | 0.02 | 0.08 | 1.03 | 1.12 | 1.03 | -0.08 | -0.01 | 0.07 | 1.089 | 0.488 | 74.16 | 5.4 |
| 15.5 | 0.96 | 0.97 | 0.96 | 0.01 | -0.01 | 0.03 | 1.09 | 1.12 | 1.01 | -0.07 | 0.00 | 0.03 | 1.097 | 0.490 | 76.98 | 5.4 |
| 16.0 | 0.86 | 1.02 | 1.00 | 0.05 | 0.01 | 0.04 | 1.09 | 1.23 | 1.02 | -0.06 | -0.01 | 0.12 | 1.102 | 0.505 | 81.95 | 5.7 |
| 16.5 | 0.86 | 0.95 | 1.05 | -0.03 | -0.04 | 0.07 | 1.14 | 1.33 | 1.10 | 0.05 | -0.02 | 0.06 | 1.113 | 0.535 | 89.53 | 6.3 |
| 17.0 | 0.77 | 0.88 | 0.94 | -0.05 | -0.12 | 0.01 | 1.21 | 1.29 | 1.16 | 0.01 | 0.06 | -0.03 | 1.087 | 0.561 | 96.61 | 7.0 |
| 17.5 | 0.79 | 0.83 | 0.90 | -0.06 | -0.06 | 0.01 | 1.16 | 1.21 | 1.20 | 0.00 | 0.07 | 0.03 | 1.072 | 0.554 | 98.31 | 6.8 |
| 18.0 | 0.73 | 0.85 | 0.84 | -0.07 | -0.05 | 0.06 | 1.19 | 1.23 | 1.29 | -0.05 | -0.05 | -0.02 | 1.069 | 0.579 | 105.56 | 7.4 |
| 18.5 | 0.68 | 0.72 | 0.81 | -0.05 | 0.00 | 0.09 | 1.16 | 1.25 | 1.31 | -0.07 | 0.01 | 0.01 | 1.044 | 0.593 | 111.27 | 7.9 |
| 19.0 | 0.70 | 0.66 | 0.68 | 0.01 | -0.08 | 0.15 | 1.21 | 1.30 | 1.22 | -0.07 | -0.02 | 0.06 | 1.023 | 0.607 | 116.88 | 8.4 |
| 19.5 | 0.62 | 0.52 | 0.59 | 0.04 | -0.01 | 0.05 | 1.21 | 1.20 | 1.22 | -0.05 | -0.06 | 0.05 | 0.979 | 0.617 | 121.94 | 8.9 |
| 20.0 | 0.46 | 0.59 | 0.62 | 0.06 | -0.03 | 0.08 | 1.06 | 1.07 | 1.06 | 0.01 | -0.05 | 0.00 | 0.937 | 0.568 | 115.15 | 8.2 |
| 20.5 | 0.55 | 0.66 | 0.72 | 0.02 | -0.02 | 0.14 | 1.19 | 1.31 | 1.45 | -0.04 | -0.09 | 0.16 | 1.027 | 0.641 | 133.18 | 9.2 |
| 21.0 | 0.33 | 0.22 | 0.34 | 0.08 | 0.06 | -0.06 | 1.18 | 1.44 | 1.47 | -0.02 | -0.06 | 0.21 | 0.920 | 0.740 | 157.49 | 13.0 |
| 21.5 | 0.36 | 0.10 | 0.18 | 0.02 | 0.02 | -0.07 | 0.97 | 1.02 | 1.10 | 0.02 | -0.01 | 0.05 | 0.797 | 0.647 | 140.99 | 12.7 |
| 22.0 | 0.35 | 0.19 | 0.28 | 0.05 | 0.03 | -0.01 | 0.99 | 0.86 | 1.04 | 0.01 | 0.01 | 0.04 | 0.798 | 0.603 | 134.40 | 11.4 |
| 22.5 | 0.31 | 0.24 | 0.25 | 0.01 | 0.02 | 0.00 | 0.95 | 0.87 | 0.92 | 0.05 | 0.02 | -0.01 | 0.779 | 0.587 | 133.81 | 11.2 |
| 23.0 | 0.25 | 0.24 | 0.15 | 0.00 | -0.03 | -0.01 | 0.91 | 0.83 | 0.88 | 0.04 | 0.00 | -0.02 | 0.746 | 0.587 | 136.76 | 12.1 |
| 23.5 | 0.20 | 0.11 | 0.08 | -0.02 | -0.03 | 0.03 | 0.85 | 0.77 | 0.80 | 0.00 | 0.00 | -0.01 | 0.690 | 0.587 | 139.71 | 13.8 |
| 24.0 | 0.11 | 0.11 | 0.19 | 0.00 | -0.01 | 0.04 | 0.75 | 0.61 | 0.68 | 0.02 | 0.01 | -0.01 | 0.645 | 0.526 | 128.00 | 13.6 |
| 24.5 | 0.15 | 0.14 | 0.16 | -0.01 | 0.00 | 0.00 | 0.68 | 0.61 | 0.67 | 0.02 | 0.01 | 0.00 | 0.642 | 0.510 | 126.65 | 13.2 |

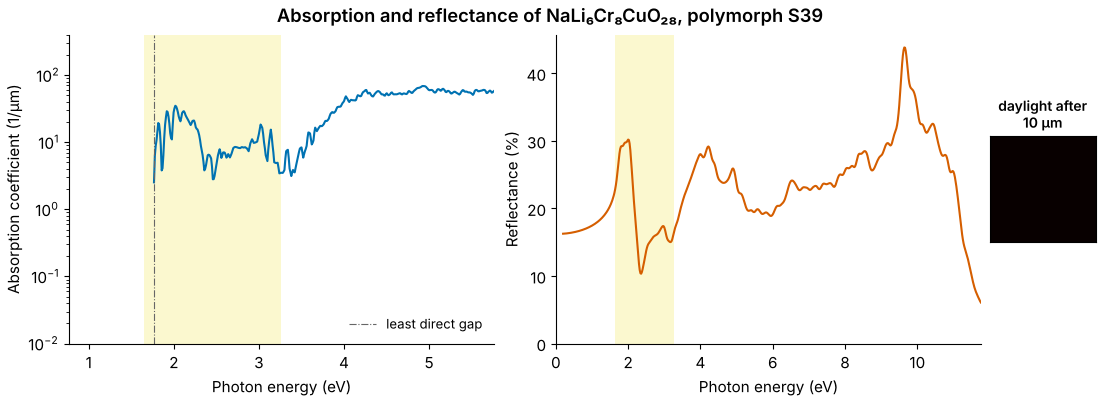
The absorption coefficient of the mean permittivity (left), and the reflectance face on as a mean over polarisations, smoothed by 0.05 eV (middle), moved up by 0.72 eV to HSE06's gap. Yellow marks the visible range. The square is the colour of daylight after 10 µm of the crystal, with no loss to reflection.

Daylight that has passed 10 µm of the crystal has the CIELAB coordinates L* 0, a* 2, b* 1, which is black. With no shift it has L* 0, a* 0, b* 0, which is black. Daylight and the eye are the CIE's standards, D65 and the observer of 1931.

These are the most prominent peaks of the mean ε₂ between bands below 12 eV, after smoothing by 0.1 eV. The shares are those of the transitions within 0.25 eV of each, by the shells on which they start and end.

| Energy (eV) | ε₂ | Largest shares |
| --- | --- | --- |
| 2.00 | 5.64 | Cu d → Cr d 44%, Cu d → O p 16% and O p → Cr d 13% |
| 2.98 | 1.61 | Cu d → Cr d 49%, Cu d → O p 20% and O p → Cr d 12% |
| 4.22 | 6.10 | O p → Cr d 56% and O p → O p 23% |
| 6.50 | 4.74 | O p → Cr d 54% and O p → O p 27% |

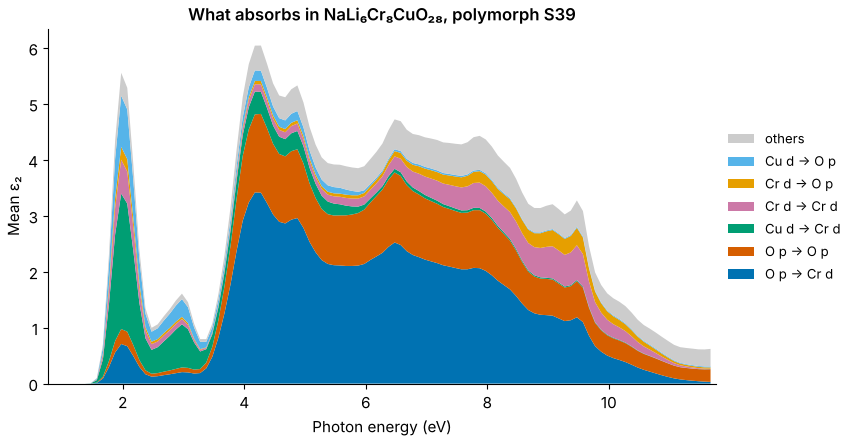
The mean ε₂, moved up by 0.72 eV to HSE06's gap, smoothed by 0.1 eV and split by the shells on which its transitions start and end. The shares are those at the coarser mesh's points, by the states' weights in the atoms' spheres.

#### Energy loss and films

A fast electron loses energy in proportion to −Im(1/ε), which peaks at a plasmon, where ε₁ passes through zero. A peak at which ε₁ stays far from zero comes from transitions between bands, and the main plasmon can lie above the range shown. Local fields, which are left out, move such peaks, and transitions above 30 eV count here only by their static part.

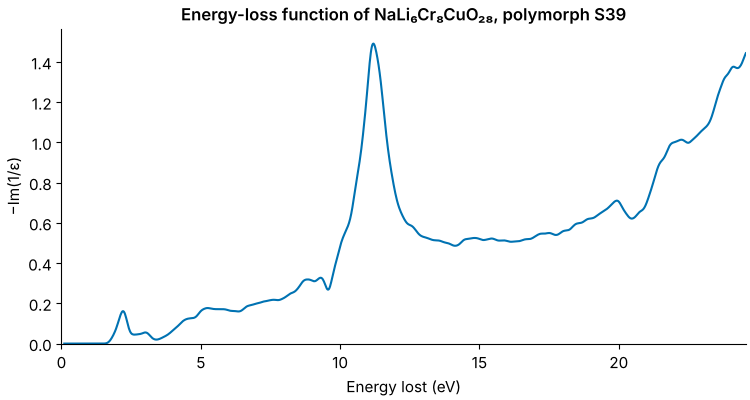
The loss function of the mean permittivity, as fast electrons would see it at small angles, moved up by 0.72 eV to HSE06's gap, smoothed by 0.1 eV.

| Peak (eV) | −Im(1/ε) | ε₁ there | ε₂ there |
| --- | --- | --- | --- |
| 11.20 | 1.49 | 0.09 | 0.63 |

A free-standing film of thickness d passes the share |(1 − r²) e^(iδ) / (1 − r² e^(2iδ))|² of the light, with r = (√ε − 1)/(√ε + 1) and δ = 2π √ε d/λ. The table gives it in %, for the mean permittivity.

| Wavelength (nm) | 50 nm | 200 nm | 1000 nm |
| --- | --- | --- | --- |
| 193 | 1.8 | 0.0 | 0.0 |
| 248 | 4.3 | 0.0 | 0.0 |
| 355 | 42.5 | 13.1 | 0.0 |
| 405 | 41.3 | 11.4 | 0.0 |
| 486 | 43.7 | 20.2 | 0.1 |
| 589 | 14.8 | 0.2 | 0.0 |
| 656 | 18.1 | 3.1 | 0.0 |
| 1064 | 67.5 | 95.4 | 54.7 |
| 1550 | 82.3 | 54.0 | 91.6 |
| 2500 | 92.5 | 55.1 | 90.9 |

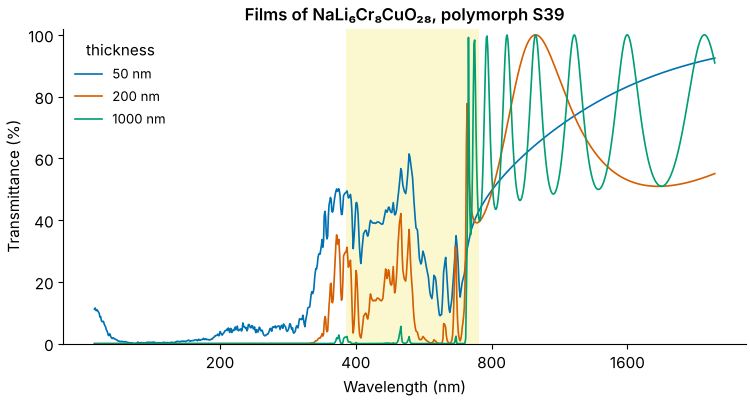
The transmittance of free-standing films of fine grains, with their interference fringes, moved up by 0.72 eV to HSE06's gap. Yellow marks the visible range.

#### Refractive index

Under the gap the principal indices are the roots of the tensor's eigenvalues, and the birefringence is the greatest less the least. The lattice's part, which lowers the index in the infrared, is left out.

| Wavelength (nm) | Least | Middle | Greatest | Mean | Birefringence |
| --- | --- | --- | --- | --- | --- |
| 1064 | 2.378 | 2.497 | 2.559 | 2.478 | 0.181 |
| 1550 | 2.299 | 2.424 | 2.477 | 2.400 | 0.178 |
| 2500 | 2.266 | 2.393 | 2.442 | 2.367 | 0.176 |
| 5000 | 2.252 | 2.380 | 2.427 | 2.353 | 0.175 |

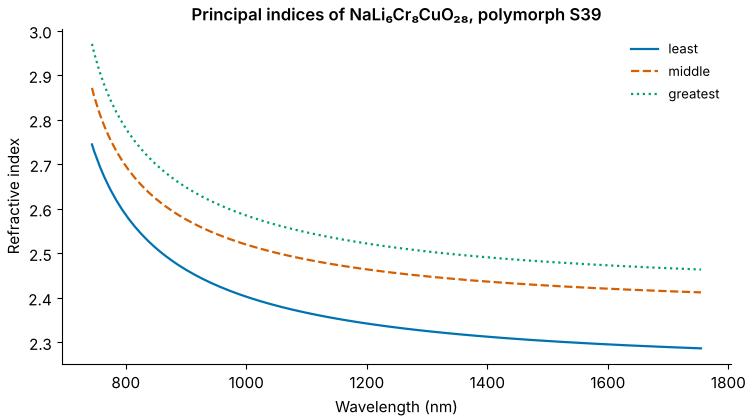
The three principal refractive indices where the crystal doesn't absorb by direct transitions, moved up by 0.72 eV to HSE06's gap. The lattice's part is left out.

Up to 1.32 eV the mean permittivity fits Sellmeier's form n² = 3.9803 + 1.5424 λ²/(λ² − 0.32641), with λ in µm, and misses by 1.0e-03 as a root mean square. From it come the group index, n − λ dn/dλ, and the dispersion of the group velocity, λ³/(2πc²) d²n/dλ². The lattice's part, which turns the dispersion negative in the infrared, is left out.

| Wavelength (nm) | Index | Group index | Dispersion (fs²/mm) |
| --- | --- | --- | --- |
| 1064 | 2.479 | 2.834 | 2988 |
| 1550 | 2.401 | 2.518 | 1148 |
| 2500 | 2.368 | 2.406 | 537 |

#### Excitons

The gap is indirect, so this is the exciton between the two band edges, and not the one that light makes directly. The band structure's run gave the edges' curvatures along x, y and z, as inverse masses in units of the free electron's: 0.037, 0.010, 0.005 for holes and 0.115, 0.168, 0.021 for electrons. Their means are 0.017 and 0.101, so the reduced mass is μ = 1/(0.017 + 0.101) = 8.427. With the electronic permittivity ε = 5.52, the hydrogen model binds an exciton by 13.606 eV × μ/ε² = 3761 meV, at a radius of 0.529 Å × ε/μ = 0.3 Å. That radius is under 8 Å, the least at which the model is trusted here, so the number only says that the exciton is tightly bound.

#### As a solar absorber

A film of thickness d with a mirror behind it absorbs the share 1 − exp(−2αd) of each energy in the standard spectrum AM1.5G (ASTM G173, 1000 W/m²), which gives its short-circuit current J. Its dark current is taken as the emission of a perfect absorber with its gap of 1.7655 eV, without spin–orbit coupling, at 300 K: J₀ = 2πq (kT)³ (x² + 2x + 2) exp(−x)/(h³c²) = 2.88e-24 mA/cm², with q the electron's charge and x the gap over kT. So a weak edge lowers the current, and isn't allowed to raise the open-circuit voltage, V = kT ln(J/J₀ + 1)/q. The efficiency is the greatest power on the diode's curve, J × V × the fill factor, over the sunlight's. All the sunlight above the gap would give 20.6 mA/cm² and 27.8%, which is Shockley and Queisser's limit. Defects, reflection and transport are left out.

| Thickness (nm) | J (mA/cm²) | Share of the light above the gap (%) | V (V) | Fill factor | Efficiency (%) |
| --- | --- | --- | --- | --- | --- |
| 50 | 13.75 | 67 | 1.469 | 0.913 | 18.4 |
| 100 | 17.38 | 84 | 1.475 | 0.913 | 23.4 |
| 200 | 19.59 | 95 | 1.478 | 0.913 | 26.4 |
| 500 | 20.51 | 100 | 1.479 | 0.913 | 27.7 |
| 1000 | 20.58 | 100 | 1.479 | 0.913 | 27.8 |
| 2000 | 20.59 | 100 | 1.479 | 0.913 | 27.8 |
| 5000 | 20.59 | 100 | 1.479 | 0.913 | 27.8 |

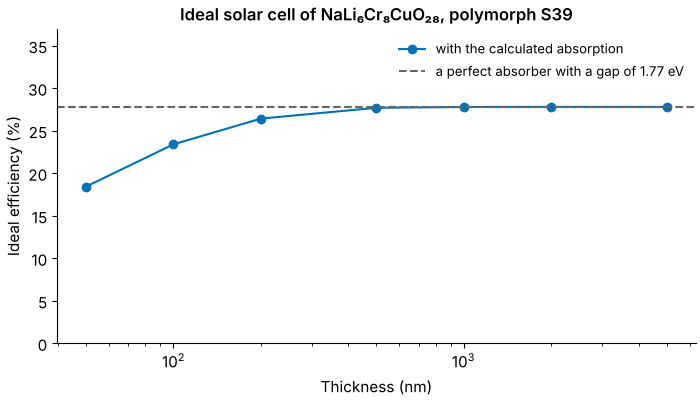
An ideal solar cell's efficiency against the film's thickness, with two passes of the light and a perfect absorber's dark current.

#### Error bars

Each value was found again from the coarser mesh's spectrum, and with the gap raised by its own error bar. Its error bar is the root of the sum of the two changes' squares. That covers the sampling of the Brillouin zone alone, and not along a₃, where both meshes have the same count. The last column has each value with r²SCAN+rVV10's own gap, and so shows how much it hangs on the functional. Neither covers excitons, local fields or the lattice's motion.

|  | Finer mesh | Coarser mesh | Gap raised by its error bar | ± | With no shift |
| --- | --- | --- | --- | --- | --- |
| Mean electronic permittivity after the shift | 5.521 | 5.533 | 5.498 | 0.026 | 6.530 |
| Least principal permittivity | 5.051 | 5.088 | 5.030 | 0.042 | 5.987 |
| Greatest principal permittivity | 5.868 | 5.869 | 5.843 | 0.025 | 6.968 |
| Mean index at 1064 nm | 2.4780 | 2.4827 | 2.4688 | 0.0103 | – |
| Birefringence at 1064 nm without local fields | 0.1813 | 0.1708 | 0.1807 | 0.0106 | – |
| Energy at which absorption first reaches 1 per µm (eV) | 1.767 | 1.767 | 1.789 | 0.022 | 1.044 |
| Absorption 0.5 eV above the least direct gap (1/µm) | 15.90 | 16.49 | 16.35 | 0.73 | 9.54 |
| Absorption 1 eV above the least direct gap (1/µm) | 8.21 | 8.00 | 8.29 | 0.22 | 5.87 |
| Ideal solar efficiency of a 500 nm film (%) | 27.69 | 27.72 | 27.29 | 0.41 | 31.16 |
| Ideal solar efficiency of a 2 µm film (%) | 27.80 | 27.80 | 27.37 | 0.43 | 31.78 |
| Solar limit of a perfect absorber with the same gap (%) | 27.82 | 27.82 | 27.38 | 0.44 | 31.82 |
| Reflectance at 589 nm (%) | 26.89 | 28.82 | 23.78 | 3.67 | 17.06 |

The error bar of HSE06's gaps is the 0.0222 eV between its two meshes, and covers the mesh alone.

#### Limits

The shift rests on HSE06. Another hybrid can give another gap, which the error bars don't cover.

The exciton's radius is too small for the hydrogen model, so its binding is only a rough size.

Local fields differ between the axes, so they can change the birefringence by far more than its error bar here. A self-consistent response to a field includes them, and this spectrum doesn't.



Further known sources of error: the limited number of empty bands.

## Carrier masses of NaLi6Cr8CuO28 (S39)

The bands are VASP's, in r²SCAN, with a Hubbard U where the polymorph has one.

The values are those of state S39, which stands for the polymorph.

### The bands

The cell, in Å, is the one relaxed in r²SCAN+rVV10, with 44 atoms. Tensors below are in its Cartesian frame, directions in square brackets are the nearest short multiples of its vectors, within 8°, and k-points are fractions of its reciprocal vectors.

```
    6.6541    -0.0290     0.0066
   -1.1372     7.6317    -0.0408
   -0.0267    -3.1613    10.5756
```

The density was found in r²SCAN without spin–orbit coupling, in VASP, with plane waves to 500 eV on a 4×4×3 mesh. rVV10, which serves the forces, is left out.

VASP printed these iterations, with the energy, its change and the residuals:

```
       N       E                     dE             d eps       ncg     rms          rms(c)
DAV:   1    -0.562943159548E+03   -0.56294E+03   -0.15057E+02 15000   0.183E+02    0.853E+01
DAV:   2    -0.649099608958E+03   -0.86156E+02   -0.35229E+02 19016   0.297E+02    0.371E+02
DAV:   3    -0.607664108540E+03    0.41436E+02   -0.20239E+02 19304   0.716E+01    0.292E+02
DAV:   4    -0.484764534514E+03    0.12290E+03   -0.31218E+02 19096   0.119E+02    0.769E+01
DAV:   5    -0.447428899470E+03    0.37336E+02   -0.24545E+02 18800   0.158E+02    0.308E+01
DAV:   6    -0.435076217501E+03    0.12353E+02   -0.25440E+01 18888   0.484E+01    0.374E+01
DAV:   7    -0.434022728508E+03    0.10535E+01   -0.35413E+00 19856   0.174E+01    0.286E+01
DAV:   8    -0.432532188613E+03    0.14905E+01   -0.10283E+00 19328   0.132E+01    0.276E+01
DAV:   9    -0.431061859522E+03    0.14703E+01   -0.87679E-01 19272   0.103E+01    0.237E+01
DAV:  10    -0.430064309062E+03    0.99755E+00   -0.48235E-01 19512   0.720E+00    0.200E+01
DAV:  11    -0.428045307922E+03    0.20190E+01   -0.83791E-01 16256   0.162E+01    0.120E+01
DAV:  12    -0.427397780387E+03    0.64753E+00   -0.13123E+00 19184   0.832E+00    0.938E+00
DAV:  13    -0.427305028139E+03    0.92752E-01   -0.32387E-01 19128   0.562E+00    0.829E+00
DAV:  14    -0.426614751652E+03    0.69028E+00   -0.62452E-01 17032   0.127E+01    0.400E+00
DAV:  15    -0.426584493781E+03    0.30258E-01   -0.41385E-01 19968   0.299E+00    0.326E+00
DAV:  16    -0.426655740053E+03   -0.71246E-01   -0.23439E-01 18240   0.469E+00    0.400E+00
DAV:  17    -0.426618247382E+03    0.37493E-01   -0.42578E-01 18440   0.735E+00    0.299E+00
DAV:  18    -0.426612268988E+03    0.59784E-02   -0.83728E-02 19064   0.136E+00    0.272E+00
DAV:  19    -0.426573753512E+03    0.38515E-01   -0.20470E-02 18464   0.125E+00    0.184E+00
DAV:  20    -0.426561071805E+03    0.12682E-01   -0.61204E-02 18208   0.188E+00    0.970E-01
DAV:  21    -0.426561294780E+03   -0.22297E-03   -0.11160E-02 17680   0.717E-01    0.742E-01
DAV:  22    -0.426559931475E+03    0.13633E-02   -0.13498E-03 14160   0.386E-01    0.545E-01
DAV:  23    -0.426560448049E+03   -0.51657E-03   -0.15025E-03 16008   0.245E-01    0.506E-01
DAV:  24    -0.426559032470E+03    0.14156E-02   -0.68891E-04 10048   0.327E-01    0.301E-01
DAV:  25    -0.426558636125E+03    0.39635E-03   -0.35184E-03 15888   0.499E-01    0.147E-01
DAV:  26    -0.426558561557E+03    0.74568E-04   -0.52913E-04 10344   0.185E-01    0.115E-01
DAV:  27    -0.426558465739E+03    0.95818E-04   -0.61117E-05  5816   0.102E-01    0.104E-01
DAV:  28    -0.426558662585E+03   -0.19685E-03   -0.36412E-04  6776   0.247E-01    0.190E-01
DAV:  29    -0.426558339423E+03    0.32316E-03   -0.30795E-04  7264   0.165E-01    0.719E-02
DAV:  30    -0.426558341011E+03   -0.15883E-05   -0.68780E-05  5928   0.105E-01
   1 F= -.42655834E+03 E0= -.42655834E+03  d E =-.378679E-18
```

Transport needs the bands' slopes within a few kT of each edge, which a uniform mesh smooths over where a valley is narrow. So the levels were found on a 6×6×4 mesh. No band bends sharply enough near an edge to need a finer spacing there. The mesh has 76 distinct k-points. 5 valence and 17 conduction bands come within 1.2 eV of the edges, and BoltzTraP2 fitted each by a Fourier series that reaches 81 Å in real space. The density, the levels and the fit took 6500 s on 16 CPUs (AMD EPYC).

These are the levels in eV that VASP returned at those k-points, beginning with the nearest to either edge. V1 is the highest valence level and C1 the lowest conduction level.

| k | V3 | V2 | V1 | C1 | C2 | C3 |
| --- | --- | --- | --- | --- | --- | --- |
| (0.5, 0.5, 0.5) | 1.0050 | 1.8141 | 1.9168 | 2.9313 | 3.1053 | 3.1285 |
| (0.5, 0.5, 0) | 1.0044 | 1.8139 | 1.9234 | 2.9432 | 3.0925 | 3.1174 |
| (0.5, 0.333, 0.25) | 1.0061 | 1.8079 | 1.9212 | 2.9664 | 3.0979 | 3.1520 |
| (0.333, 0.5, 0) | 1.0045 | 1.8157 | 1.9205 | 2.9558 | 3.0943 | 3.1285 |
| (0.5, 0.333, 0) | 1.0062 | 1.8103 | 1.9202 | 2.9607 | 3.0836 | 3.1530 |
| (0.5, 0.5, 0.25) | 1.0047 | 1.8140 | 1.9200 | 2.9368 | 3.1053 | 3.1128 |
| (0.333, 0.333, 0.25) | 1.0102 | 1.8098 | 1.9198 | 2.9886 | 3.0890 | 3.1743 |
| (0.333, 0.5, 0.25) | 1.0066 | 1.8142 | 1.9193 | 2.9431 | 3.1079 | 3.1219 |
| (0.5, 0.333, 0.5) | 1.0068 | 1.8059 | 1.9190 | 2.9593 | 3.1034 | 3.1590 |
| (0.333, 0.333, 0) | 1.0083 | 1.8130 | 1.9183 | 2.9946 | 3.0696 | 3.1771 |
| (0.5, 0.333, −0.25) | 1.0069 | 1.8083 | 1.9179 | 2.9537 | 3.0907 | 3.1540 |
| (0.5, 0.167, 0.5) | 1.0102 | 1.7989 | 1.9176 | 3.0103 | 3.1189 | 3.1855 |
| (0.5, 0.167, −0.25) | 1.0102 | 1.7963 | 1.9171 | 3.0039 | 3.1124 | 3.1903 |
| (0.333, 0.333, 0.5) | 1.0097 | 1.8055 | 1.9167 | 2.9762 | 3.1010 | 3.1835 |
| (0.5, 0.167, 0.25) | 1.0096 | 1.8026 | 1.9164 | 3.0110 | 3.1014 | 3.1838 |
| (0.5, 0.167, 0) | 1.0096 | 1.7999 | 1.9160 | 3.0042 | 3.0977 | 3.1922 |
| (0.333, 0.333, −0.25) | 1.0078 | 1.8088 | 1.9153 | 2.9805 | 3.0813 | 3.1769 |
| (0.5, 0, 0) | 1.0112 | 1.7930 | 1.9152 | 3.0259 | 3.1260 | 3.1921 |
| (0.5, 0, 0.25) | 1.0115 | 1.7961 | 1.9149 | 3.0297 | 3.1247 | 3.1894 |
| (0.5, 0, 0.5) | 1.0118 | 1.7994 | 1.9146 | 3.0334 | 3.1206 | 3.1893 |
| (0.333, −0.333, 0) | 1.0054 | 1.8102 | 1.9142 | 2.9533 | 3.0831 | 3.1415 |
| (0.333, 0.5, −0.25) | 1.0043 | 1.8167 | 1.9141 | 2.9571 | 3.0895 | 3.1303 |
| (0.167, 0.5, 0) | 1.0034 | 1.8087 | 1.9135 | 2.9677 | 3.0932 | 3.1672 |
| (0.333, 0.5, 0.5) | 1.0064 | 1.8151 | 1.9131 | 2.9446 | 3.0979 | 3.1360 |
| (0.333, 0.167, 0.25) | 1.0147 | 1.8044 | 1.9129 | 3.0236 | 3.0997 | 3.1805 |
| (0.333, 0.167, 0) | 1.0128 | 1.8012 | 1.9126 | 3.0150 | 3.1059 | 3.1843 |
| (0.333, −0.333, 0.25) | 1.0080 | 1.8089 | 1.9125 | 2.9501 | 3.0780 | 3.1423 |
| (0.333, 0.167, 0.5) | 1.0135 | 1.7984 | 1.9118 | 3.0122 | 3.1230 | 3.1947 |
| (0.333, −0.333, −0.25) | 1.0049 | 1.8088 | 1.9118 | 2.9668 | 3.0972 | 3.1471 |
| (0.333, 0.167, −0.25) | 1.0116 | 1.7952 | 1.9115 | 3.0056 | 3.1276 | 3.1999 |
| (0, 0.5, 0) | 1.0027 | 1.7964 | 1.9114 | 2.9682 | 3.0961 | 3.1970 |
| (0.333, −0.333, 0.5) | 1.0075 | 1.8076 | 1.9102 | 2.9628 | 3.0915 | 3.1431 |
| (0.167, 0.5, 0.25) | 1.0063 | 1.8074 | 1.9100 | 2.9588 | 3.0917 | 3.1528 |
| (0.333, −0.167, 0.25) | 1.0128 | 1.7963 | 1.9100 | 2.9855 | 3.0921 | 3.1758 |
| (0.333, 0, 0.25) | 1.0158 | 1.7959 | 1.9099 | 3.0107 | 3.1242 | 3.1768 |
| (0.333, −0.167, 0.5) | 1.0116 | 1.7971 | 1.9092 | 2.9929 | 3.1105 | 3.1650 |
| (0.333, 0, 0) | 1.0136 | 1.7931 | 1.9083 | 3.0027 | 3.1227 | 3.2064 |
| (0.333, 0, 0.5) | 1.0144 | 1.7970 | 1.9076 | 3.0101 | 3.1316 | 3.1733 |
| (0.333, −0.167, 0) | 1.0102 | 1.7994 | 1.9076 | 2.9809 | 3.0854 | 3.1777 |
| (0.167, 0.333, 0) | 1.0091 | 1.8074 | 1.9069 | 3.0106 | 3.0564 | 3.1948 |
| (0.333, −0.167, −0.25) | 1.0090 | 1.8001 | 1.9068 | 2.9878 | 3.1022 | 3.1634 |
| (0.333, 0, −0.25) | 1.0122 | 1.7940 | 1.9060 | 3.0030 | 3.1298 | 3.2016 |
| (0.167, 0.5, −0.25) | 1.0047 | 1.8096 | 1.9051 | 2.9759 | 3.0685 | 3.1690 |
| (0.167, 0.333, 0.25) | 1.0117 | 1.8049 | 1.9046 | 2.9986 | 3.0764 | 3.1970 |
| (0, 0.5, 0.25) | 1.0052 | 1.7964 | 1.9040 | 2.9706 | 3.0746 | 3.1821 |
| (0.167, 0.5, 0.5) | 1.0075 | 1.8081 | 1.9019 | 2.9672 | 3.0678 | 3.1584 |
| (0.167, 0.333, −0.25) | 1.0091 | 1.8028 | 1.9017 | 3.0021 | 3.0546 | 3.1899 |
| (0.167, −0.333, 0) | 1.0042 | 1.8057 | 1.8999 | 2.9723 | 3.0888 | 3.1491 |
| (0.167, 0.333, 0.5) | 1.0117 | 1.8001 | 1.8996 | 2.9894 | 3.0815 | 3.1765 |
| (0, 0.333, 0) | 1.0062 | 1.7967 | 1.8967 | 2.9941 | 3.0782 | 3.1761 |
| (0, 0.5, 0.5) | 1.0077 | 1.7964 | 1.8967 | 2.9770 | 3.0521 | 3.1671 |
| (0.167, −0.333, 0.25) | 1.0076 | 1.8047 | 1.8961 | 2.9720 | 3.0670 | 3.1416 |
| (0.167, −0.333, −0.25) | 1.0053 | 1.8050 | 1.8940 | 2.9850 | 3.1083 | 3.1336 |
| (0, 0.333, 0.25) | 1.0085 | 1.7956 | 1.8905 | 2.9947 | 3.0913 | 3.1658 |
| (0.167, −0.333, 0.5) | 1.0086 | 1.8039 | 1.8903 | 2.9846 | 3.0792 | 3.1358 |
| (0.167, 0.167, 0) | 1.0152 | 1.7992 | 1.8902 | 3.0087 | 3.0864 | 3.1841 |
| (0, 0.333, −0.25) | 1.0081 | 1.7946 | 1.8901 | 2.9973 | 3.0533 | 3.1578 |
| (0.167, 0.167, 0.25) | 1.0176 | 1.8008 | 1.8890 | 3.0219 | 3.0806 | 3.1601 |
| (0.167, 0.167, −0.25) | 1.0139 | 1.7923 | 1.8870 | 2.9939 | 3.1128 | 3.1935 |
| (0.167, 0.167, 0.5) | 1.0163 | 1.7937 | 1.8859 | 3.0032 | 3.1047 | 3.1803 |
| (0, 0, 0) | 1.0163 | 1.7941 | 1.8559 | 2.9700 | 3.1076 | 3.2046 |
| (0, 0.333, 0.5) | 1.0104 | 1.7933 | 1.8842 | 2.9945 | 3.0722 | 3.1527 |
| (0.167, −0.167, 0.25) | 1.0140 | 1.7949 | 1.8828 | 2.9812 | 3.0803 | 3.1788 |
| (0.167, −0.167, 0) | 1.0109 | 1.7989 | 1.8821 | 2.9800 | 3.0810 | 3.1701 |
| (0.167, −0.167, 0.5) | 1.0135 | 1.7935 | 1.8811 | 2.9978 | 3.0871 | 3.1531 |
| (0.167, 0, 0.25) | 1.0186 | 1.7936 | 1.8808 | 2.9951 | 3.0946 | 3.1733 |
| (0.167, −0.167, −0.25) | 1.0104 | 1.7975 | 1.8804 | 2.9948 | 3.0963 | 3.1413 |
| (0.167, 0, 0) | 1.0161 | 1.7936 | 1.8792 | 2.9784 | 3.1104 | 3.2074 |
| (0.167, 0, 0.5) | 1.0171 | 1.7916 | 1.8784 | 3.0010 | 3.1055 | 3.1473 |
| (0.167, 0, −0.25) | 1.0146 | 1.7918 | 1.8765 | 2.9843 | 3.1187 | 3.1787 |
| (0, 0.167, −0.25) | 1.0141 | 1.7905 | 1.8658 | 2.9854 | 3.0927 | 3.1837 |
| (0, 0, 0.25) | 1.0169 | 1.7915 | 1.8556 | 2.9856 | 3.0995 | 3.1714 |
| (0, 0.167, 0) | 1.0131 | 1.7955 | 1.8689 | 2.9949 | 3.0803 | 3.1775 |
| (0, 0.167, 0.25) | 1.0142 | 1.7945 | 1.8670 | 3.0149 | 3.0815 | 3.1427 |
| (0, 0.167, 0.5) | 1.0152 | 1.7893 | 1.8641 | 3.0026 | 3.0898 | 3.1596 |
| (0, 0, 0.5) | 1.0174 | 1.7885 | 1.8558 | 3.0049 | 3.0899 | 3.1409 |

BoltzTraP2 returned 1.9234 eV for the valence band's top and 2.9313 eV for the conduction band's bottom. Their difference is a gap of 1.008 eV, against 1.041 eV in the run that relaxed the cell, which had rVV10 and other settings. A semilocal gap is too narrow, and a hybrid functional widens it by mixing in exact exchange. In separate runs in our DFT code, the dielectric-dependent hybrid of r²SCAN made this state's gap 1.377 eV wider than r²SCAN did, so for transport the two sides were moved that much further apart. That matters only for carriers that heat excites across it, and leaves the masses as they are.

A series can swing between its points, so 32 further k-points beside the edges were calculated and kept out of the fit:

| k | V1 calculated | V1 fitted | C1 calculated | C1 fitted |
| --- | --- | --- | --- | --- |
| (0.329, −0.493, 0.018) | 1.9205 | 1.9205 | 2.9544 | 2.9544 |
| (0.359, 0.481, 0.013) | 1.9217 | 1.9217 | 2.9551 | 2.9551 |
| (0.349, −0.453, −0.048) | 1.9195 | 1.9195 | 2.9515 | 2.9514 |
| (0.401, 0.462, −0.088) | 1.9208 | 1.9208 | 2.9530 | 2.9530 |
| (0.329, −0.493, 0.268) | 1.9185 | 1.9184 | 2.9421 | 2.9422 |
| (0.359, 0.481, 0.263) | 1.9204 | 1.9204 | 2.9431 | 2.9431 |
| (0.349, −0.453, 0.202) | 1.9190 | 1.9190 | 2.9388 | 2.9390 |
| (0.401, 0.462, 0.162) | 1.9230 | 1.9229 | 2.9476 | 2.9476 |
| (0.329, −0.493, −0.482) | 1.9124 | 1.9124 | 2.9459 | 2.9459 |
| (0.359, 0.481, −0.487) | 1.9147 | 1.9147 | 2.9426 | 2.9426 |
| (0.349, −0.453, 0.452) | 1.9133 | 1.9134 | 2.9408 | 2.9409 |
| (0.401, 0.462, 0.412) | 1.9182 | 1.9182 | 2.9390 | 2.9390 |
| (0.495, 0.341, 0.018) | 1.9206 | 1.9206 | 2.9607 | 2.9606 |
| (−0.474, 0.315, 0.013) | 1.9193 | 1.9194 | 2.9616 | 2.9618 |
| (−0.484, 0.381, −0.048) | 1.9209 | 1.9209 | 2.9483 | 2.9482 |
| (−0.432, 0.295, −0.088) | 1.9171 | 1.9172 | 2.9580 | 2.9584 |
| (0.495, 0.341, 0.268) | 1.9213 | 1.9213 | 2.9648 | 2.9647 |
| (−0.474, 0.315, 0.263) | 1.9200 | 1.9201 | 2.9689 | 2.9690 |
| (−0.484, 0.381, 0.202) | 1.9215 | 1.9215 | 2.9548 | 2.9545 |
| (−0.432, 0.295, 0.162) | 1.9180 | 1.9181 | 2.9676 | 2.9681 |
| (0.495, −0.493, 0.018) | 1.9233 | 1.9234 | 2.9431 | 2.9431 |
| (−0.474, 0.481, 0.013) | 1.9232 | 1.9232 | 2.9434 | 2.9434 |
| (−0.484, −0.453, −0.048) | 1.9233 | 1.9233 | 2.9459 | 2.9457 |
| (−0.432, 0.462, −0.088) | 1.9223 | 1.9223 | 2.9403 | 2.9403 |
| (0.495, −0.493, 0.268) | 1.9196 | 1.9196 | 2.9355 | 2.9356 |
| (−0.474, 0.481, 0.263) | 1.9195 | 1.9195 | 2.9390 | 2.9390 |
| (−0.484, −0.453, 0.202) | 1.9199 | 1.9198 | 2.9391 | 2.9392 |
| (−0.432, 0.462, 0.162) | 1.9205 | 1.9205 | 2.9462 | 2.9458 |
| (0.495, −0.493, −0.482) | 1.9168 | 1.9168 | 2.9314 | 2.9315 |
| (−0.474, 0.481, −0.487) | 1.9167 | 1.9167 | 2.9317 | 2.9318 |
| (−0.484, −0.453, 0.452) | 1.9170 | 1.9170 | 2.9338 | 2.9339 |
| (−0.432, 0.462, 0.412) | 1.9161 | 1.9163 | 2.9377 | 2.9378 |

Over all the bands, weighted by how near each level is to its edge, the root mean square miss is 0.7 meV. The series doesn't overshoot the calculated edges.

### Valleys and band edges

A valley is a minimum of a band's distance from the gap. Minima with a barrier of under 15 meV between them count as one valley, which is placed at a point of symmetry if it holds one, and its depth is that of its lowest point. These lie within 0.3 eV of their edge. Copies are those that symmetry makes, less any that are joined in that way, and more copies or bands hold more carriers at the same energy.

| Carriers | k | Depth (eV) | Copies | Bands |
| --- | --- | --- | --- | --- |
| holes | (0.5, 0.5, 0) | 0.000 | 1 | 1 |
| holes | (0.5, 0.5, 0.5) | 0.107 | 1 | 1 |
| electrons | (0.5, 0.5, 0.5) | 0.000 | 1 | 1 |
| electrons | (0, 0.5, 0.5) | 0.116 | 1 | 1 |
| electrons | (0.5, 0.5, 0) | 0.181 | 1 | 1 |
| electrons | (0.5, 0.5, 0.5) | 0.291 | 1 | 1 |

The highest valence band is 0.07 eV wide among the calculated points, and the lowest conduction band 0.10 eV.

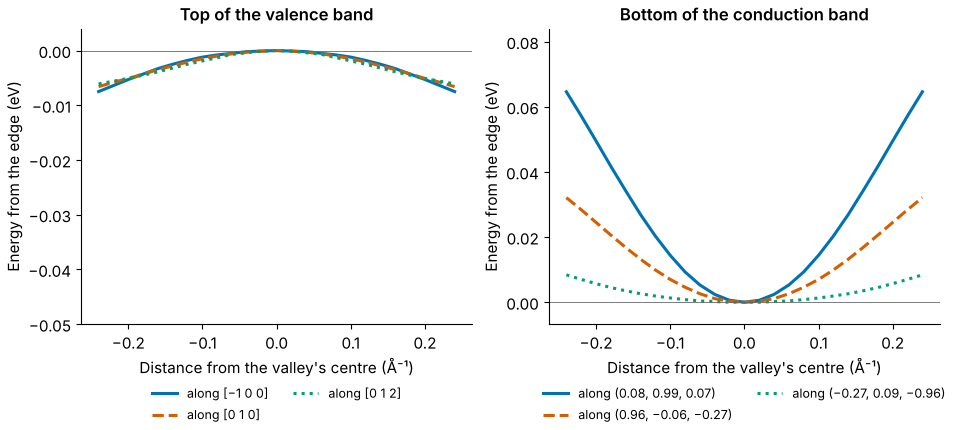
The interpolated bands of NaLi6Cr8CuO28 (S39) near each edge, in r²SCAN, along the three principal axes of that side's conductivity. Thick lines are the band at the edge, and thin ones any of the next three that come into view. The two panels have their own scales.

The band at the holes' edge, in eV from that edge, through k = (0.5, 0.5, 0):

| Distance (Å⁻¹) | Along [−1 0 0] | Along [0 1 0] | Along [0 1 2] |
| --- | --- | --- | --- |
| −0.24 | −0.0075 | −0.0066 | −0.0061 |
| −0.22 | −0.0064 | −0.0058 | −0.0056 |
| −0.20 | −0.0053 | −0.0051 | −0.0051 |
| −0.18 | −0.0043 | −0.0043 | −0.0045 |
| −0.16 | −0.0033 | −0.0035 | −0.0039 |
| −0.14 | −0.0025 | −0.0028 | −0.0032 |
| −0.12 | −0.0018 | −0.0021 | −0.0025 |
| −0.10 | −0.0012 | −0.0015 | −0.0019 |
| −0.08 | −0.0008 | −0.0010 | −0.0013 |
| −0.06 | −0.0005 | −0.0006 | −0.0007 |
| −0.04 | −0.0002 | −0.0003 | −0.0004 |
| −0.02 | −0.0001 | −0.0001 | −0.0001 |
| 0.00 | 0.0000 | 0.0000 | 0.0000 |
| 0.02 | −0.0001 | −0.0001 | −0.0001 |
| 0.04 | −0.0002 | −0.0003 | −0.0004 |
| 0.06 | −0.0005 | −0.0006 | −0.0007 |
| 0.08 | −0.0008 | −0.0010 | −0.0013 |
| 0.10 | −0.0012 | −0.0015 | −0.0019 |
| 0.12 | −0.0018 | −0.0021 | −0.0025 |
| 0.14 | −0.0025 | −0.0028 | −0.0032 |
| 0.16 | −0.0033 | −0.0035 | −0.0039 |
| 0.18 | −0.0043 | −0.0043 | −0.0045 |
| 0.20 | −0.0053 | −0.0051 | −0.0051 |
| 0.22 | −0.0064 | −0.0058 | −0.0056 |
| 0.24 | −0.0075 | −0.0066 | −0.0061 |

Its rise is its mean move away from the gap at ±0.04 Å⁻¹, and a parabola has m/mₑ = 3.81 eV Å² × k² over that rise. These masses are the fitted series' at this one point, and the next section's average over all the warm carriers. A rise that is smaller than the fit's miss of 0.7 meV gives only a rough one.

| Along | Rise (meV) | Mass (mₑ) |
| --- | --- | --- |
| [−1 0 0] | 0.20 | flat |
| [0 1 0] | 0.30 | 20 |
| [0 1 2] | 0.40 | 15 |

The band at the electrons' edge, in eV from that edge, through k = (0.5, 0.5, 0.5):

| Distance (Å⁻¹) | Along (0.08, 0.99, 0.07) | Along (0.96, −0.06, −0.27) | Along (−0.27, 0.09, −0.96) |
| --- | --- | --- | --- |
| −0.24 | 0.0646 | 0.0321 | 0.0084 |
| −0.22 | 0.0572 | 0.0284 | 0.0070 |
| −0.20 | 0.0495 | 0.0245 | 0.0057 |
| −0.18 | 0.0417 | 0.0206 | 0.0045 |
| −0.16 | 0.0342 | 0.0168 | 0.0035 |
| −0.14 | 0.0269 | 0.0132 | 0.0026 |
| −0.12 | 0.0203 | 0.0099 | 0.0019 |
| −0.10 | 0.0144 | 0.0070 | 0.0013 |
| −0.08 | 0.0093 | 0.0046 | 0.0008 |
| −0.06 | 0.0053 | 0.0026 | 0.0004 |
| −0.04 | 0.0024 | 0.0011 | 0.0002 |
| −0.02 | 0.0006 | 0.0003 | 0.0000 |
| 0.00 | 0.0000 | 0.0000 | 0.0000 |
| 0.02 | 0.0006 | 0.0003 | 0.0000 |
| 0.04 | 0.0024 | 0.0011 | 0.0002 |
| 0.06 | 0.0053 | 0.0026 | 0.0004 |
| 0.08 | 0.0093 | 0.0046 | 0.0008 |
| 0.10 | 0.0144 | 0.0070 | 0.0013 |
| 0.12 | 0.0203 | 0.0099 | 0.0019 |
| 0.14 | 0.0269 | 0.0132 | 0.0026 |
| 0.16 | 0.0342 | 0.0168 | 0.0035 |
| 0.18 | 0.0417 | 0.0206 | 0.0045 |
| 0.20 | 0.0495 | 0.0245 | 0.0057 |
| 0.22 | 0.0572 | 0.0284 | 0.0070 |
| 0.24 | 0.0646 | 0.0321 | 0.0084 |

Its rises and masses are found in the same way.

| Along | Rise (meV) | Mass (mₑ) |
| --- | --- | --- |
| (0.08, 0.99, 0.07) | 2.40 | 2.5 |
| (0.96, −0.06, −0.27) | 1.10 | 5.5 |
| (−0.27, 0.09, −0.96) | 0.20 | flat |

### Effective masses

The mass that counts for conduction averages over every valley and band that the carriers occupy. With one time τ between collisions, σ = ne²τ/m, so the calculated σ/τ and n give the tensor 1/m without any knowledge of τ.

For holes at 300 K, BoltzTraP2 returned these densities and conductivities, with σ/τ in 10¹⁶ S/(m s):

| Fermi level into the band (eV) | Holes per cm³ | xx | xy | xz | yy | yz | zz |
| --- | --- | --- | --- | --- | --- | --- | --- |
| −0.310 | 1.19×10¹⁶ | 0.0012 | 0.0000 | 0.0000 | 0.0006 | 0.0000 | 0.0001 |
| −0.290 | 2.57×10¹⁶ | 0.0026 | 0.0001 | 0.0000 | 0.0012 | 0.0000 | 0.0002 |
| −0.270 | 5.57×10¹⁶ | 0.0056 | 0.0001 | −0.0001 | 0.0026 | −0.0001 | 0.0005 |
| −0.250 | 1.21×10¹⁷ | 0.0121 | 0.0003 | −0.0001 | 0.0057 | −0.0001 | 0.0010 |
| −0.230 | 2.62×10¹⁷ | 0.0263 | 0.0006 | −0.0003 | 0.0123 | −0.0003 | 0.0022 |
| −0.210 | 5.67×10¹⁷ | 0.0569 | 0.0012 | −0.0006 | 0.0267 | −0.0006 | 0.0048 |
| −0.190 | 1.23×10¹⁸ | 0.1233 | 0.0026 | −0.0014 | 0.0579 | −0.0013 | 0.0105 |
| −0.170 | 2.66×10¹⁸ | 0.2672 | 0.0056 | −0.0030 | 0.1255 | −0.0028 | 0.0227 |
| −0.150 | 5.77×10¹⁸ | 0.5783 | 0.0122 | −0.0066 | 0.2716 | −0.0060 | 0.0492 |
| −0.130 | 1.25×10¹⁹ | 1.2499 | 0.0265 | −0.0142 | 0.5871 | −0.0129 | 0.1062 |
| −0.110 | 2.69×10¹⁹ | 2.6919 | 0.0573 | −0.0306 | 1.2653 | −0.0278 | 0.2282 |
| −0.090 | 5.78×10¹⁹ | 5.7545 | 0.1237 | −0.0654 | 2.7082 | −0.0599 | 0.4859 |

Between those rows, the 1.0×10¹⁷ holes per cm³ of a net doping of 10¹⁷ have this σ/τ, in the same unit:

```
    0.010032     0.000211    -0.000114
    0.000211     0.004710    -0.000103
   -0.000114    -0.000103     0.000853
```

Dividing by ne²/mₑ = 0.2818, also in that unit, gives 1/m in 1/mₑ:

```
    0.03560     0.00075    -0.00040
    0.00075     0.01671    -0.00037
   -0.00040    -0.00037     0.00303
```

Its principal masses are 28 along [1 0 0], over 30 along [0 1 0] and over 30 along [0 1 2]. The conductivity mass of grains side by side is their harmonic mean, 54.2 mₑ, which says only that the band is flat and its carriers are localised. The Fermi level lies 0.255 eV from the edge, inside the gap, where one parabolic band of free electrons would hold 1.31×10¹⁵ per cm³. The density-of-states mass is therefore (1.00×10¹⁷/1.31×10¹⁵)^(2/3) = 18.0 mₑ.

With four different tenths of the k-points left out of the fit, though never the two at the edges, the conductivity mass is 54.40, 54.33, 54.20 and 54.21. Its largest change, 0.19 mₑ, is taken as the error from the sampling.

For electrons at 300 K, BoltzTraP2 returned these densities and conductivities, with σ/τ in 10¹⁶ S/(m s):

| Fermi level into the band (eV) | Electrons per cm³ | xx | xy | xz | yy | yz | zz |
| --- | --- | --- | --- | --- | --- | --- | --- |
| −0.285 | 1.07×10¹⁶ | 0.0014 | 0.0003 | −0.0002 | 0.0049 | 0.0003 | 0.0007 |
| −0.265 | 2.32×10¹⁶ | 0.0030 | 0.0006 | −0.0004 | 0.0107 | 0.0007 | 0.0014 |
| −0.245 | 5.04×10¹⁶ | 0.0064 | 0.0014 | −0.0009 | 0.0231 | 0.0014 | 0.0031 |
| −0.225 | 1.09×10¹⁷ | 0.0139 | 0.0030 | −0.0020 | 0.0501 | 0.0031 | 0.0067 |
| −0.205 | 2.37×10¹⁷ | 0.0301 | 0.0066 | −0.0042 | 0.1086 | 0.0067 | 0.0146 |
| −0.185 | 5.13×10¹⁷ | 0.0652 | 0.0143 | −0.0092 | 0.2353 | 0.0146 | 0.0315 |
| −0.165 | 1.11×10¹⁸ | 0.1412 | 0.0309 | −0.0198 | 0.5098 | 0.0317 | 0.0683 |
| −0.145 | 2.41×10¹⁸ | 0.3057 | 0.0669 | −0.0429 | 1.1039 | 0.0685 | 0.1479 |
| −0.125 | 5.21×10¹⁸ | 0.6609 | 0.1447 | −0.0927 | 2.3872 | 0.1482 | 0.3199 |
| −0.105 | 1.13×10¹⁹ | 1.4243 | 0.3121 | −0.1994 | 5.1479 | 0.3195 | 0.6901 |
| −0.085 | 2.42×10¹⁹ | 3.0491 | 0.6697 | −0.4250 | 11.0358 | 0.6847 | 1.4805 |
| −0.065 | 5.18×10¹⁹ | 6.4370 | 1.4208 | −0.8889 | 23.3656 | 1.4484 | 3.1390 |

Between those rows, the 1.0×10¹⁷ electrons per cm³ of a net doping of 10¹⁷ have this σ/τ, in the same unit:

```
    0.012713     0.002780    -0.001787
    0.002780     0.045895     0.002850
   -0.001787     0.002850     0.006150
```

Dividing by ne²/mₑ = 0.2818, also in that unit, gives 1/m in 1/mₑ:

```
    0.04511     0.00987    -0.00634
    0.00987     0.16287     0.01011
   -0.00634     0.01011     0.02182
```

Its principal masses are 6.1 along (0.08, 0.99, 0.07), 22 along (0.96, −0.06, −0.27) and over 30 along (0.27, −0.09, 0.96). The conductivity mass of grains side by side is their harmonic mean, 13.1 mₑ. The Fermi level lies 0.227 eV from the edge, inside the gap, where one parabolic band of free electrons would hold 3.83×10¹⁵ per cm³. The density-of-states mass is therefore (1.00×10¹⁷/3.83×10¹⁵)^(2/3) = 8.80 mₑ.

With four different tenths of the k-points left out of the fit, though never the two at the edges, the conductivity mass is 13.19, 13.16, 13.18 and 13.31. Its largest change, 0.26 mₑ, is taken as the error from the sampling. BoltzTraP2's four fits and sums, for both carriers, took 11 s on 4 CPUs (AMD EPYC).

Hotter carriers reach further from the edge, where a band is no longer a parabola and other valleys begin:

| Carriers | T (K) | Lightest | Middle | Heaviest | Conductivity mass | Density-of-states mass |
| --- | --- | --- | --- | --- | --- | --- |
| holes | 300 | 28.1 | over 30 | over 30 | over 30 | 18.0 |
| holes | 600 | over 30 | over 30 | over 30 | over 30 | 11.9 |
| holes | 900 | over 30 | over 30 | over 30 | over 30 | 9.20 |
| electrons | 300 | 6.09 | 21.6 | over 30 | 13.1 | 8.80 |
| electrons | 600 | 12.0 | over 30 | over 30 | 25.2 | 8.16 |
| electrons | 900 | 18.4 | over 30 | over 30 | over 30 | 7.71 |

### The undoped crystal

A band holds carriers as N = 2(m kT/2πħ²)^(3/2) levels at its edge would, with m the density-of-states mass above. Heat then excites nᵢ = √(N_c N_v) exp(−E_g/2kT) of each kind. The gap is 1.008 + 1.377 = 2.385 eV, with the correction from the dielectric-dependent hybrid of r²SCAN, and is kept at its value for atoms at rest. Hybrids differ in how much exact exchange they mix in, and so in the gap. In the calculation of this polymorph's optics, HSE06 widens it by 1.766 − 1.041 = 0.725 eV. That would multiply nᵢ at 300 K by exp((1.377 − 0.725) eV/2kT), which is about 3.0×10⁵, and shows how uncertain nᵢ is.

| T (K) | N_c (per cm³) | N_v (per cm³) | E_g/2kT | nᵢ (per cm³) | Fermi level above the valence top (eV) |
| --- | --- | --- | --- | --- | --- |
| 300 | 6.55×10²⁰ | 1.91×10²¹ | 46.13 | 10.4 | 1.206 |
| 600 | 1.65×10²¹ | 2.90×10²¹ | 23.06 | 2.11×10¹¹ | 1.207 |
| 900 | 2.79×10²¹ | 3.64×10²¹ | 15.38 | 6.70×10¹⁴ | 1.203 |

### Limits

A mass's error bar is its largest change when a tenth of the k-points is left out of the fit. That covers the sampling alone, and not the functional or the model. No Boltzmann mobility is given for holes. The holes' conductivity mass is over 3 electron masses, so they would go only about an atomic spacing between collisions, and band transport doesn't describe them. No Boltzmann mobility is given for electrons. The electrons' conductivity mass is over 3 electron masses, so they would go only about an atomic spacing between collisions, and band transport doesn't describe them. Whether the crystal can be doped is a question for its defects.

## Thermoelectric transport in NaLi6Cr8CuO28 (S39)

The bands are VASP's, in r²SCAN, with a Hubbard U where the polymorph has one.

The values are those of state S39, which stands for the polymorph. The bands, and any rates of scattering, are those of the calculation of the carriers.

### From the bands alone

The Seebeck coefficient S is the mean entropy that a carrier takes with it, over its charge. It depends on how the time between collisions changes with energy, and not on its size, so with few carriers, all of one kind, the bands nearly settle it. Rigid bands are filled to each doping. Two simple models show how much it hangs on the scattering: one time for all carriers, and a rate in proportion to the density of states, as sound waves give. σ/τ is the conductivity for each second of that one time. A mean S is tr(σS)/tr σ, in which each direction counts by its conductivity, so off-diagonal terms can put it outside the three entries shown. The second model's rate can turn the sign of S, which is that model's doing and no prediction. Where heat excites about as many carriers as the doping gives, electrons and holes cancel in S, which then hangs on the gap and on the ratio of their times.

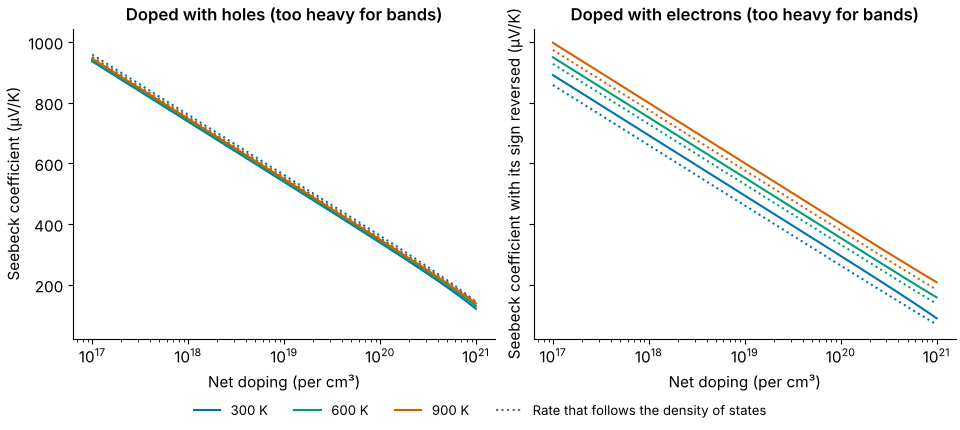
The Seebeck coefficient of NaLi6Cr8CuO28 (S39) from its bands alone, for grains side by side. Solid lines give every carrier the same time between collisions, and dotted ones a rate of scattering in proportion to the density of states. Where the carriers are too heavy for bands, the values are only formal.

With holes, which are too heavy for band transport, so that these are formal values, BoltzTraP2's sums give the following, with S in μV/K:

| T (K) | Net doping per cm³ | Fermi level into the band (eV) | S xx | S yy | S zz | Mean S | Mean S in the second model | σ/τ (S/(m s)) |
| --- | --- | --- | --- | --- | --- | --- | --- | --- |
| 300 | 10¹⁷ | −0.255 | +934 | +945 | +911 | +936 | +959 | 5.20×10¹³ |
| 300 | 3×10¹⁷ | −0.226 | +839 | +850 | +816 | +841 | +864 | 1.56×10¹⁴ |
| 300 | 10¹⁸ | −0.195 | +735 | +747 | +712 | +738 | +760 | 5.20×10¹⁴ |
| 300 | 3×10¹⁸ | −0.167 | +641 | +652 | +618 | +643 | +666 | 1.56×10¹⁵ |
| 300 | 10¹⁹ | −0.136 | +537 | +548 | +514 | +539 | +562 | 5.19×10¹⁵ |
| 300 | 3×10¹⁹ | −0.107 | +442 | +453 | +419 | +444 | +467 | 1.55×10¹⁶ |
| 300 | 10²⁰ | −0.075 | +337 | +348 | +314 | +339 | +362 | 5.14×10¹⁶ |
| 300 | 3×10²⁰ | −0.045 | +238 | +249 | +215 | +240 | +263 | 1.50×10¹⁷ |
| 300 | 10²¹ | −0.007 | +118 | +131 | +96 | +121 | +144 | 4.48×10¹⁷ |
| 600 | 10¹⁷ | −0.531 | +936 | +948 | +932 | +940 | +950 | 2.99×10¹³ |
| 600 | 3×10¹⁷ | −0.474 | +842 | +853 | +838 | +845 | +855 | 8.98×10¹³ |
| 600 | 10¹⁸ | −0.412 | +738 | +749 | +734 | +741 | +752 | 2.99×10¹⁴ |
| 600 | 3×10¹⁸ | −0.355 | +643 | +655 | +639 | +647 | +657 | 8.97×10¹⁴ |
| 600 | 10¹⁹ | −0.293 | +539 | +551 | +535 | +543 | +553 | 2.99×10¹⁵ |
| 600 | 3×10¹⁹ | −0.236 | +444 | +456 | +440 | +448 | +458 | 8.93×10¹⁵ |
| 600 | 10²⁰ | −0.173 | +339 | +351 | +336 | +343 | +353 | 2.94×10¹⁶ |
| 600 | 3×10²⁰ | −0.114 | +241 | +254 | +239 | +245 | +255 | 8.52×10¹⁶ |
| 600 | 10²¹ | −0.042 | +125 | +139 | +126 | +130 | +139 | 2.47×10¹⁷ |
| 900 | 10¹⁷ | −0.814 | +942 | +952 | +943 | +945 | +951 | 1.99×10¹³ |
| 900 | 3×10¹⁷ | −0.729 | +847 | +858 | +850 | +851 | +856 | 5.96×10¹³ |
| 900 | 10¹⁸ | −0.636 | +744 | +754 | +746 | +747 | +753 | 1.99×10¹⁴ |
| 900 | 3×10¹⁸ | −0.551 | +649 | +659 | +652 | +653 | +658 | 5.96×10¹⁴ |
| 900 | 10¹⁹ | −0.457 | +545 | +556 | +548 | +549 | +554 | 1.98×10¹⁵ |
| 900 | 3×10¹⁹ | −0.372 | +450 | +461 | +453 | +454 | +459 | 5.93×10¹⁵ |
| 900 | 10²⁰ | −0.277 | +345 | +356 | +349 | +349 | +354 | 1.95×10¹⁶ |
| 900 | 3×10²⁰ | −0.189 | +248 | +259 | +252 | +252 | +257 | 5.64×10¹⁶ |
| 900 | 10²¹ | −0.085 | +134 | +146 | +140 | +138 | +142 | 1.64×10¹⁷ |

With four different tenths of the k-points left out of the fit, the mean S at 300 K and 10¹⁹ holes per cm³ is +538.8, +539.0, +538.9 and +538.8.

With electrons, which are too heavy for band transport, so that these are formal values, BoltzTraP2's sums give the following, with S in μV/K:

| T (K) | Net doping per cm³ | Fermi level into the band (eV) | S xx | S yy | S zz | Mean S | Mean S in the second model | σ/τ (S/(m s)) |
| --- | --- | --- | --- | --- | --- | --- | --- | --- |
| 300 | 10¹⁷ | −0.227 | −884 | −890 | −913 | −891 | −858 | 2.16×10¹⁴ |
| 300 | 3×10¹⁷ | −0.199 | −789 | −795 | −819 | −796 | −764 | 6.48×10¹⁴ |
| 300 | 10¹⁸ | −0.168 | −685 | −692 | −715 | −693 | −660 | 2.16×10¹⁵ |
| 300 | 3×10¹⁸ | −0.139 | −591 | −597 | −620 | −598 | −565 | 6.47×10¹⁵ |
| 300 | 10¹⁹ | −0.108 | −487 | −493 | −516 | −494 | −462 | 2.15×10¹⁶ |
| 300 | 3×10¹⁹ | −0.079 | −392 | −398 | −422 | −399 | −367 | 6.41×10¹⁶ |
| 300 | 10²⁰ | −0.047 | −288 | −294 | −318 | −295 | −264 | 2.08×10¹⁷ |
| 300 | 3×10²⁰ | −0.016 | −193 | −197 | −224 | −199 | −170 | 5.82×10¹⁷ |
| 300 | 10²¹ | +0.024 | −87 | −85 | −121 | −90 | −70 | 1.50×10¹⁸ |
| 600 | 10¹⁷ | −0.502 | −949 | −942 | −989 | −950 | −928 | 1.12×10¹⁴ |
| 600 | 3×10¹⁷ | −0.445 | −854 | −848 | −895 | −855 | −833 | 3.36×10¹⁴ |
| 600 | 10¹⁸ | −0.383 | −751 | −744 | −791 | −751 | −730 | 1.12×10¹⁵ |
| 600 | 3×10¹⁸ | −0.326 | −656 | −649 | −696 | −657 | −635 | 3.35×10¹⁵ |
| 600 | 10¹⁹ | −0.264 | −552 | −546 | −593 | −553 | −531 | 1.12×10¹⁶ |
| 600 | 3×10¹⁹ | −0.207 | −458 | −451 | −498 | −458 | −437 | 3.33×10¹⁶ |
| 600 | 10²⁰ | −0.144 | −354 | −347 | −395 | −355 | −333 | 1.09×10¹⁷ |
| 600 | 3×10²⁰ | −0.085 | −260 | −252 | −301 | −260 | −239 | 3.14×10¹⁷ |
| 600 | 10²¹ | −0.013 | −160 | −149 | −203 | −159 | −138 | 8.97×10¹⁷ |
| 900 | 10¹⁷ | −0.794 | −1002 | −987 | −1038 | −998 | −974 | 7.56×10¹³ |
| 900 | 3×10¹⁷ | −0.709 | −907 | −893 | −943 | −903 | −879 | 2.27×10¹⁴ |
| 900 | 10¹⁸ | −0.615 | −803 | −789 | −839 | −799 | −776 | 7.56×10¹⁴ |
| 900 | 3×10¹⁸ | −0.530 | −709 | −694 | −745 | −705 | −681 | 2.27×10¹⁵ |
| 900 | 10¹⁹ | −0.437 | −605 | −591 | −641 | −601 | −577 | 7.55×10¹⁵ |
| 900 | 3×10¹⁹ | −0.351 | −511 | −496 | −546 | −506 | −483 | 2.26×10¹⁶ |
| 900 | 10²⁰ | −0.257 | −407 | −392 | −443 | −403 | −379 | 7.45×10¹⁶ |
| 900 | 3×10²⁰ | −0.170 | −314 | −298 | −349 | −309 | −285 | 2.17×10¹⁷ |
| 900 | 10²¹ | −0.068 | −214 | −197 | −249 | −209 | −184 | 6.61×10¹⁷ |

With four different tenths of the k-points left out of the fit, the mean S at 300 K and 10¹⁹ electrons per cm³ is −494.0, −494.1, −493.2 and −494.8.

### Limits

The error bar on a Seebeck coefficient from the bands alone is its largest change when a tenth of the k-points is left out of the fit. That covers the sampling alone, and not the functional or the model. No power factor is given for holes. The holes' conductivity mass is over 3 electron masses, so they would go only about an atomic spacing between collisions, and band transport doesn't describe them. No power factor is given for electrons. The electrons' conductivity mass is over 3 electron masses, so they would go only about an atomic spacing between collisions, and band transport doesn't describe them. The holes are so heavy that they may hop, and the Seebeck coefficient of a band then doesn't apply. The electrons are so heavy that they may hop, and the Seebeck coefficient of a band then doesn't apply. The bands are taken as rigid, and as they are at 0 K. Whether the crystal can be doped so far, or survives these temperatures, isn't decided here.
